# Simulated properties of Rb3Li2Tl2Ag2Sb9O27, polymorph S7

The nominal charges in Rb3Li2Tl2Ag2Sb9O27 are Rb +1, Li +1, Tl +1, Ag +1, Sb +5 and O -2. A structure search gave the polymorphs and their orderings their names. “The learned potential” is the interatomic potential of that search. These logs supplement a report on the compound, whose other calculations supply the inputs that aren't derived here.

S7, an ordered state, as relaxed in r²SCAN+rVV10 with no U, in fractional coordinates:
P1; a 8.046, b 9.069, c 10.197, α 110.6, β 91.4, γ 107.6
Rb 0.521 0.348 0.012
Rb 0.777 0.775 0.310
Rb 0.511 0.945 0.035
Li 0.992 0.075 0.260
Li 0.379 0.985 0.632
Tl 0.850 0.405 0.317
Tl 0.231 0.590 0.702
Ag 0.116 0.220 0.670
Ag 0.078 0.840 0.664
Sb 0.014 0.800 0.002
Sb 0.305 0.025 0.367
Sb 0.697 0.250 0.667
Sb 0.020 0.470 0.000
Sb 0.301 0.687 0.359
Sb 0.690 0.912 0.669
Sb 0.022 0.136 0.995
Sb 0.313 0.359 0.363
Sb 0.684 0.577 0.673
O 0.166 0.184 0.439
O 0.774 0.722 0.560
O 0.104 0.913 0.210
O 0.601 0.428 0.777
O 0.177 0.992 0.958
O 0.460 0.137 0.548
O 0.857 0.605 0.038
O 0.432 0.191 0.285
O 0.928 0.361 0.793
O 0.179 0.856 0.456
O 0.782 0.398 0.563
O 0.102 0.573 0.206
O 0.592 0.094 0.770
O 0.180 0.671 0.973
O 0.459 0.804 0.545
O 0.860 0.270 0.032
O 0.427 0.859 0.284
O 0.926 0.025 0.790
O 0.173 0.515 0.436
O 0.782 0.059 0.560
O 0.116 0.244 0.202
O 0.599 0.767 0.778
O 0.178 0.329 0.955
O 0.456 0.470 0.549
O 0.867 0.952 0.053
O 0.436 0.529 0.284
O 0.919 0.697 0.797
Rb has 6 or 7 O at 2.75–3.28 Å; Li has 4 O at 1.84–2.11 Å; Tl has 5 O at 2.55–3.03 Å (uncounted ones from 3.09); Ag has 4 or 5 O at 2.33–2.70 Å (uncounted ones from 2.80); Sb has 6 O at 1.94–2.07 Å.
By those neighbours, the Rb polyhedra share corners and edges with one another and form isolated groups; no two Li share an anion; the Tl polyhedra share corners with one another and form isolated groups; the Ag polyhedra share corners with one another and form isolated groups; the Sb polyhedra share corners and edges with one another and form sheets. All the bonds between cations and anions together form a three-dimensional network.

A calculation below may use another cell or other axes, or relax the structure again.

## Thermal expansion and heat capacity of polymorph S7

The phonons here are calculated in the learned interatomic potential that was used for the structure search.

A harmonic crystal doesn't expand. A real one does because its frequencies change with strain, so that straining it can lower the phonons' free energy at the cost of some elastic energy. Two routes are taken. The first expands to first order about the static structure, which gives every direction. The second finds the least of the free energy over several volumes, which also gives the bulk modulus against temperature, but it keeps the static shape of the cell at each volume. Neither includes the change of frequency that the phonons' own amplitudes bring.

### Polymorph S7

The structure (P1, 45 atoms) was taken from DFT and relaxed again in the learned potential, since phonons need a structure at rest in the forces that are used. Its volume went from 14.594 to 14.415 Å³ per atom, a change of −1.2%, and the furthest that an atom moved within the cell was 0.086 Å. The conventional cell is then a = 8.047, b = 9.013 and c = 10.138 Å, with α = 110.5°, β = 91.7° and γ = 107.6°.

The force constants come from moving each of the 45 atoms of the primitive cell by ±0.02 Å along three axes, in a supercell of 2610 atoms whose shortest repeat is 36.1 Å. On a mesh of 8×8×6 wave vectors, which avoids Γ, the frequencies reach 25.59 THz and average 10.81 THz. As interpolated, the lowest is imaginary, at 0.10i THz, and the 0.00% of the modes that are imaginary or under 0.1 THz are left out of every sum.

The softest interpolated modes were calculated again in supercells that hold their wave vectors, which are given in the conventional cell's reciprocal axes.

| q | Atoms in the supercell | Lowest mode as interpolated (THz) | Calculated directly (THz) |
| --- | --- | --- | --- |
| (−1/17, −1/17, −1/17) | 765 | 0.21i | 0.28 |
| (1/2, 0, 1/2) | 90 | 0.20i | 0.58 |
| (1/4, 0, −1/4) | 180 | 0.33i | 0.39 |

The mesh's modes are spread as follows, per atom of the crystal. Each mode is divided among the elements by their shares of its kinetic energy.

| Frequency (THz) | All | Li | O | Rb | Ag | Sb | Tl |
| --- | --- | --- | --- | --- | --- | --- | --- |
| 0.00 to 0.85 | 0.0457 | 0.0001 | 0.0021 | 0.0037 | 0.0050 | 0.0049 | 0.0299 |
| 0.85 to 1.71 | 0.1394 | 0.0003 | 0.0083 | 0.0298 | 0.0372 | 0.0185 | 0.0452 |
| 1.71 to 2.56 | 0.2058 | 0.0006 | 0.0131 | 0.0709 | 0.0442 | 0.0313 | 0.0458 |
| 2.56 to 3.41 | 0.1653 | 0.0008 | 0.0198 | 0.0708 | 0.0152 | 0.0515 | 0.0071 |
| 3.41 to 4.27 | 0.1424 | 0.0010 | 0.0264 | 0.0178 | 0.0129 | 0.0813 | 0.0030 |
| 4.27 to 5.12 | 0.1280 | 0.0009 | 0.0235 | 0.0047 | 0.0137 | 0.0841 | 0.0011 |
| 5.12 to 5.97 | 0.0567 | 0.0007 | 0.0192 | 0.0008 | 0.0010 | 0.0349 | 0.0002 |
| 5.97 to 6.82 | 0.0833 | 0.0011 | 0.0407 | 0.0005 | 0.0010 | 0.0398 | 0.0002 |
| 6.82 to 7.68 | 0.1314 | 0.0032 | 0.0925 | 0.0002 | 0.0006 | 0.0347 | 0.0002 |
| 7.68 to 8.53 | 0.1277 | 0.0044 | 0.0886 | 0.0002 | 0.0009 | 0.0334 | 0.0001 |
| 8.53 to 9.38 | 0.1307 | 0.0029 | 0.0956 | 0.0001 | 0.0003 | 0.0316 | 0.0001 |
| 9.38 to 10.24 | 0.1056 | 0.0032 | 0.0721 | 0.0001 | 0.0002 | 0.0300 | 0.0001 |
| 10.24 to 11.09 | 0.1064 | 0.0042 | 0.0756 | 0.0001 | 0.0001 | 0.0264 | 0.0001 |
| 11.09 to 11.94 | 0.1190 | 0.0097 | 0.0939 | 0.0000 | 0.0002 | 0.0151 | 0.0001 |
| 11.94 to 12.80 | 0.0682 | 0.0077 | 0.0517 | 0.0000 | 0.0001 | 0.0086 | 0.0000 |
| 12.80 to 13.65 | 0.1243 | 0.0164 | 0.1009 | 0.0000 | 0.0002 | 0.0068 | 0.0000 |
| 13.65 to 14.50 | 0.1030 | 0.0102 | 0.0847 | 0.0000 | 0.0002 | 0.0079 | 0.0000 |
| 14.50 to 15.35 | 0.1270 | 0.0071 | 0.1123 | 0.0000 | 0.0000 | 0.0076 | 0.0000 |
| 15.35 to 16.21 | 0.1385 | 0.0125 | 0.1159 | 0.0000 | 0.0000 | 0.0101 | 0.0000 |
| 16.21 to 17.06 | 0.1109 | 0.0079 | 0.0951 | 0.0000 | 0.0000 | 0.0078 | 0.0000 |
| 17.06 to 17.91 | 0.1358 | 0.0087 | 0.1184 | 0.0000 | 0.0000 | 0.0086 | 0.0000 |
| 17.91 to 18.77 | 0.1676 | 0.0147 | 0.1441 | 0.0000 | 0.0000 | 0.0086 | 0.0000 |
| 18.77 to 19.62 | 0.0957 | 0.0105 | 0.0797 | 0.0000 | 0.0000 | 0.0055 | 0.0000 |
| 19.62 to 20.47 | 0.0412 | 0.0034 | 0.0345 | 0.0000 | 0.0000 | 0.0033 | 0.0000 |
| 20.47 to 21.33 | 0.0006 | 0.0001 | 0.0004 | 0.0000 | 0.0000 | 0.0001 | 0.0000 |
| 21.33 to 22.18 | 0.0440 | 0.0002 | 0.0417 | 0.0000 | 0.0000 | 0.0021 | 0.0000 |
| 22.18 to 23.03 | 0.0652 | 0.0003 | 0.0624 | 0.0000 | 0.0000 | 0.0025 | 0.0000 |
| 23.03 to 23.88 | 0.0398 | 0.0003 | 0.0381 | 0.0000 | 0.0000 | 0.0013 | 0.0000 |
| 23.88 to 24.74 | 0.0392 | 0.0002 | 0.0377 | 0.0000 | 0.0000 | 0.0014 | 0.0000 |
| 24.74 to 25.59 | 0.0118 | 0.0001 | 0.0112 | 0.0000 | 0.0000 | 0.0005 | 0.0000 |

#### Heat capacity and entropy

With x = hν/kT, a mode adds k·x²eˣ/(eˣ − 1)² to the heat capacity, k[x/(eˣ − 1) − ln(1 − e⁻ˣ)] to the entropy, and hν/2 + kT ln(1 − e⁻ˣ) to the free energy. These are averaged over the mesh, and given per atom. The mean square frequency is 159.70 THz², which corresponds to a Debye temperature of (h/k)·√(5⟨ν²⟩/3) = 783 K.

| T (K) | Free energy (meV) | Energy (meV) | Entropy (k) | Cv (k) | Cv (J/(g K)) |
| --- | --- | --- | --- | --- | --- |
| 0 | 67.07 | 67.07 | 0.0000 | 0.0000 | 0.0000 |
| 30 | 66.95 | 67.32 | 0.1440 | 0.2730 | 0.0422 |
| 40 | 66.79 | 67.61 | 0.2398 | 0.3965 | 0.0612 |
| 50 | 66.54 | 68.00 | 0.3405 | 0.5087 | 0.0786 |
| 75 | 65.53 | 69.37 | 0.5951 | 0.7596 | 0.1173 |
| 100 | 63.97 | 71.26 | 0.8459 | 0.9929 | 0.1533 |
| 125 | 61.89 | 73.64 | 1.0916 | 1.2162 | 0.1878 |
| 150 | 59.27 | 76.49 | 1.3321 | 1.4260 | 0.2202 |
| 200 | 52.53 | 83.45 | 1.7939 | 1.7874 | 0.2760 |
| 250 | 43.86 | 91.77 | 2.2239 | 2.0640 | 0.3188 |
| 300 | 33.42 | 101.13 | 2.6193 | 2.2684 | 0.3503 |
| 350 | 21.34 | 111.24 | 2.9808 | 2.4185 | 0.3735 |
| 400 | 7.77 | 121.91 | 3.3114 | 2.5299 | 0.3907 |
| 450 | −7.16 | 133.00 | 3.6144 | 2.6137 | 0.4037 |
| 500 | −23.34 | 144.41 | 3.8933 | 2.6779 | 0.4136 |
| 600 | −59.08 | 167.90 | 4.3901 | 2.7674 | 0.4274 |
| 700 | −98.81 | 192.02 | 4.8213 | 2.8249 | 0.4363 |
| 800 | −142.03 | 216.54 | 5.2012 | 2.8638 | 0.4423 |
| 900 | −188.34 | 241.34 | 5.5402 | 2.8911 | 0.4465 |
| 1000 | −237.42 | 266.34 | 5.8459 | 2.9111 | 0.4496 |

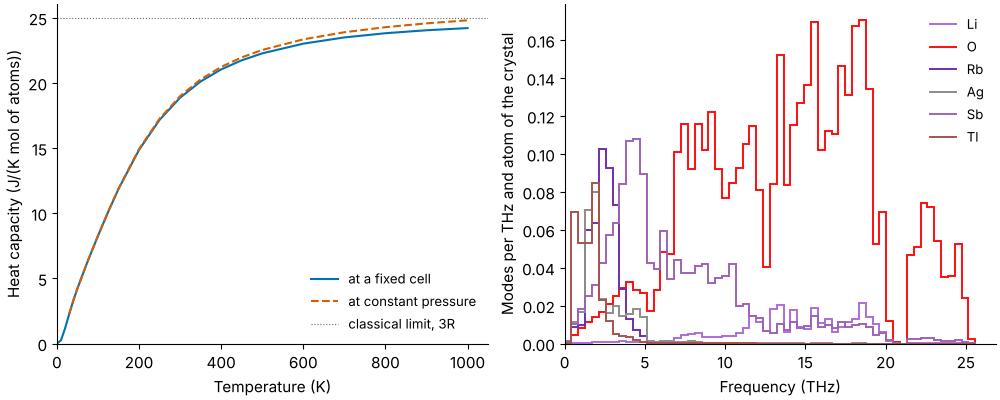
The lattice's heat capacity in S7 (left), and the density of the phonons from which it comes, divided among the elements by their shares of each mode's kinetic energy (right).

#### Stiffness

The cell was strained by ±0.6% in each of the six Voigt directions, with shears as engineering strains, and its atoms were relaxed each time. x, y and z are the Cartesian axes in which the conventional cell's unit vectors are a = (1.000, 0.000, 0.000), b = (−0.302, 0.953, 0.000), c = (−0.030, −0.378, 0.926). Stresses are in GPa, and positive in tension.

| Strain | xx | yy | zz | yz | xz | xy | Energy (meV/atom) | Largest shift (Å) |
| --- | --- | --- | --- | --- | --- | --- | --- | --- |
| +xx | 0.462 | 0.251 | 0.407 | −0.037 | 0.135 | −0.002 | 0.126 | 0.030 |
| −xx | −0.483 | −0.263 | −0.418 | 0.038 | −0.140 | −0.002 | 0.130 | 0.031 |
| +yy | 0.250 | 1.616 | 0.162 | 0.071 | −0.013 | −0.394 | 0.439 | 0.010 |
| −yy | −0.265 | −1.659 | −0.170 | −0.070 | 0.014 | 0.410 | 0.446 | 0.009 |
| +zz | 0.403 | 0.158 | 0.956 | 0.081 | 0.180 | 0.086 | 0.260 | 0.032 |
| −zz | −0.423 | −0.173 | −0.991 | −0.082 | −0.183 | −0.090 | 0.266 | 0.033 |
| +yz | −0.039 | 0.072 | 0.081 | 0.238 | 0.015 | 0.099 | 0.064 | 0.012 |
| −yz | 0.037 | −0.069 | −0.082 | −0.237 | −0.014 | −0.099 | 0.065 | 0.012 |
| +xz | 0.138 | −0.014 | 0.179 | 0.013 | 0.292 | 0.007 | 0.079 | 0.018 |
| −xz | −0.138 | 0.013 | −0.185 | −0.015 | −0.290 | −0.005 | 0.079 | 0.018 |
| +xy | 0.000 | −0.403 | 0.087 | 0.099 | 0.006 | 0.262 | 0.071 | 0.014 |
| −xy | −0.002 | 0.400 | −0.090 | −0.099 | −0.006 | −0.264 | 0.071 | 0.014 |

Each column of the stiffness is the difference between two such stresses over 0.012. So C₁₁ = (0.462 − (−0.483))/0.012 = 78.7 GPa. Making the matrix symmetric and giving it the relaxed structure's symmetry changes no entry by more than 0.1 GPa.

| C (GPa) | xx | yy | zz | yz | xz | xy |
| --- | --- | --- | --- | --- | --- | --- |
| xx | 78.7 | 42.9 | 68.8 | −6.2 | 22.9 | 0.1 |
| yy | 42.9 | 272.9 | 27.6 | 11.7 | −2.2 | −67.0 |
| zz | 68.8 | 27.6 | 162.2 | 13.6 | 30.3 | 14.7 |
| yz | −6.2 | 11.7 | 13.6 | 39.7 | 2.4 | 16.4 |
| xz | 22.9 | −2.2 | 30.3 | 2.4 | 48.5 | 1.0 |
| xy | 0.1 | −67.0 | 14.7 | 16.4 | 1.0 | 43.8 |

Its least eigenvalue is 8.4 GPa, so it resists every strain. Its inverse is the compliance S, and one over the sum of S's upper left nine entries is the static bulk modulus under even pressure, 62.8 GPa.

#### Grüneisen parameters

The force constants were calculated again in each of the twelve strained cells. A mode with eigenvector e and angular frequency ω then has γᵢ = −⟨e|∂D/∂εᵢ|e⟩/(2ω²) = −∂ln ω/∂εᵢ, where D is the dynamical matrix, and its volume parameter is the mean of γ along x, y and z. The optical modes at Γ are these. Modes within 0.005 THz share their mean. No separate long-range electric term is added to the phonons, so the splitting of longitudinal from transverse optical modes is missing at Γ and rough near it.

| Mode | THz | Mostly | γ xx | γ yy | γ zz | γ volume |
| --- | --- | --- | --- | --- | --- | --- |
| 4 | 0.76 | Tl 77% | 1.00 | 6.92 | −3.32 | 1.53 |
| 5 | 0.98 | Tl 75% | 4.31 | 0.02 | 1.65 | 1.99 |
| 6 | 1.29 | Tl 62% | −0.08 | 0.23 | −0.70 | −0.18 |
| 7 | 1.43 | Ag 55% | 1.41 | 0.91 | 0.04 | 0.78 |
| 8 | 1.52 | Rb 49% | 3.68 | 3.41 | 2.73 | 3.27 |
| 9 | 1.61 | Rb 37% | 1.87 | 1.81 | 3.14 | 2.27 |
| 10 | 1.71 | Tl 44% | 2.32 | 2.31 | 3.02 | 2.55 |
| 11 | 1.79 | Ag 47% | 1.07 | 1.55 | 1.29 | 1.30 |
| 12 | 1.83 | Ag 45% | 2.43 | 2.07 | 1.25 | 1.92 |
| 13 | 1.89 | Tl 45% | 1.47 | 1.33 | 0.98 | 1.26 |
| 14 | 2.04 | Ag 56% | 2.07 | 1.77 | 1.40 | 1.75 |
| 15 | 2.08 | Tl 46% | 1.42 | 0.80 | 1.32 | 1.18 |
| 16 | 2.32 | Rb 64% | 1.78 | 2.13 | 1.78 | 1.89 |
| 17 | 2.45 | Rb 56% | 1.94 | 1.31 | 0.27 | 1.17 |
| 18 | 2.47 | Rb 40% | 1.27 | 1.28 | 2.18 | 1.58 |
| 19 | 2.58 | Rb 63% | 2.73 | 0.86 | 1.00 | 1.53 |
| 20 | 2.60 | Sb 63% | 0.49 | 0.24 | −0.27 | 0.15 |
| 21 | 2.69 | Sb 68% | 0.56 | 0.07 | 0.13 | 0.25 |
| 22 | 2.86 | Rb 78% | 1.82 | 0.96 | 3.41 | 2.06 |
| 23 | 3.00 | Rb 57% | 3.07 | 0.78 | 0.53 | 1.46 |
| 24 | 3.10 | Sb 33% | 0.93 | 0.53 | 2.59 | 1.35 |
| 25 | 3.21 | Rb 64% | 0.94 | 1.15 | 2.86 | 1.65 |
| 26 | 3.33 | Sb 38% | 1.24 | 0.40 | 1.68 | 1.11 |
| 27 | 3.62 | Sb 43% | 1.33 | 0.17 | 1.89 | 1.13 |
| 28 | 3.66 | Sb 43% | 0.52 | 0.77 | 4.10 | 1.80 |
| 29 | 3.69 | Sb 57% | 0.74 | −0.09 | 1.52 | 0.72 |
| 30 | 3.89 | Sb 73% | 0.59 | −0.43 | 0.97 | 0.38 |
| 31 | 4.03 | Sb 62% | 1.24 | −0.53 | 0.72 | 0.48 |
| 32 | 4.12 | Sb 67% | 0.33 | −0.21 | 1.25 | 0.46 |
| 33 | 4.19 | Sb 62% | 0.45 | −0.42 | 0.97 | 0.33 |
| 34 | 4.53 | Sb 43% | 0.85 | 0.98 | 1.60 | 1.14 |
| 35 | 4.71 | Sb 78% | 0.22 | 0.24 | 0.54 | 0.33 |
| 36 | 4.84 | Sb 80% | 0.40 | 0.05 | 0.46 | 0.31 |
| 37 | 4.93 | Sb 50% | 0.63 | 0.58 | 0.19 | 0.47 |
| 38 | 5.26 | Sb 69% | 0.30 | −0.15 | 0.64 | 0.26 |
| 39 | 5.50 | Sb 71% | 0.35 | −0.22 | 0.59 | 0.24 |
| 40 | 6.13 | O 64% | 0.01 | 1.09 | −0.41 | 0.23 |
| 41 | 6.25 | O 48% | 0.65 | 0.89 | 0.83 | 0.79 |
| 42 | 6.46 | O 50% | 0.56 | 0.69 | 1.05 | 0.77 |
| 43 | 6.96 | O 72% | −0.26 | 0.89 | −0.32 | 0.11 |
| 44 | 7.07 | O 82% | 0.07 | 0.86 | 0.15 | 0.36 |
| 45 | 7.13 | O 76% | 0.14 | 0.55 | −0.16 | 0.18 |
| 46 | 7.19 | O 80% | 0.40 | 0.85 | 0.80 | 0.68 |
| 47 | 7.36 | O 71% | 0.19 | 1.12 | 0.35 | 0.55 |
| 48 | 7.51 | O 61% | 0.02 | 1.10 | −0.16 | 0.32 |
| 49 | 7.63 | O 84% | 0.39 | 0.56 | 0.18 | 0.37 |
| 50 | 7.71 | O 52% | 0.14 | 1.36 | 0.10 | 0.53 |
| 51 | 7.79 | O 77% | 0.53 | 0.79 | 1.08 | 0.80 |
| 52 | 7.89 | O 66% | 0.35 | 0.42 | 0.87 | 0.55 |
| 53 | 8.10 | O 56% | 0.77 | 0.42 | 1.81 | 1.00 |
| 54 | 8.33 | O 77% | 0.37 | 0.82 | 0.68 | 0.62 |
| 55 | 8.63 | O 77% | 0.40 | 0.44 | 0.86 | 0.57 |
| 56 | 8.78 | O 72% | 0.37 | 0.77 | 0.79 | 0.64 |
| 57 | 8.86 | O 64% | 0.75 | 0.46 | 1.63 | 0.95 |
| 58 | 8.95 | O 54% | 0.19 | 1.05 | 0.38 | 0.54 |
| 59 | 9.06 | O 69% | 0.31 | 0.65 | 0.50 | 0.49 |
| 60 | 9.13 | O 57% | 0.37 | 0.61 | 0.65 | 0.54 |
| 61 | 9.20 | O 57% | 0.42 | 0.70 | 0.53 | 0.55 |
| 62 | 9.25 | O 62% | 0.30 | 0.81 | 0.30 | 0.47 |
| 63 | 9.45 | Sb 64% | 0.22 | 1.16 | 0.06 | 0.48 |
| 64 | 9.65 | O 76% | 0.54 | 0.71 | 0.85 | 0.70 |
| 65 | 9.79 | O 59% | 0.18 | 0.86 | 0.26 | 0.44 |
| 66 | 10.00 | O 74% | 0.29 | 0.81 | 0.79 | 0.63 |
| 67 | 10.24 | O 71% | 0.61 | 0.75 | 0.83 | 0.73 |
| 68 | 10.36 | O 81% | 0.53 | 0.68 | 0.85 | 0.68 |
| 69 | 10.41 | O 70% | 0.67 | 0.86 | 1.32 | 0.95 |
| 70 | 10.89 | O 81% | 0.57 | 0.85 | 1.06 | 0.82 |
| 71 | 11.11 | O 75% | 0.31 | 0.88 | 0.72 | 0.64 |
| 72 | 11.16 | O 80% | 0.48 | 0.79 | 1.03 | 0.77 |
| 73 | 11.46 | O 78% | 0.49 | 0.90 | 0.94 | 0.78 |
| 74 | 11.65 | O 70% | 0.43 | 0.74 | 0.56 | 0.58 |
| 75 | 11.73 | O 86% | 0.47 | 0.88 | 1.01 | 0.78 |
| 76 | 11.90 | O 82% | 0.42 | 0.73 | 0.60 | 0.58 |
| 77 | 12.09 | O 83% | 0.67 | 0.79 | 1.35 | 0.94 |
| 78 | 12.23 | O 72% | 0.39 | 0.69 | 0.52 | 0.53 |
| 79 | 12.55 | O 81% | 0.47 | 0.71 | 0.97 | 0.72 |
| 80 | 12.89 | O 80% | 0.22 | 0.89 | 0.80 | 0.64 |
| 81 | 13.07 | O 90% | 0.47 | 1.94 | 0.95 | 1.12 |
| 82 | 13.22 | O 98% | 0.65 | 2.36 | 0.46 | 1.15 |
| 83 | 13.28 | O 67% | 0.43 | 0.82 | 0.56 | 0.60 |
| 84 | 13.37 | O 91% | 0.50 | 2.02 | 0.50 | 1.01 |
| 85 | 13.51 | O 79% | 0.30 | 1.12 | 0.55 | 0.66 |
| 86 | 13.67 | O 80% | 0.54 | 1.02 | 0.70 | 0.75 |
| 87 | 14.03 | O 85% | 0.50 | 0.72 | 1.12 | 0.78 |
| 88 | 14.18 | O 83% | 0.60 | 1.40 | 0.70 | 0.90 |
| 89 | 14.22 | O 80% | 0.58 | 1.15 | 0.75 | 0.83 |
| 90 | 14.45 | O 74% | 0.71 | 1.40 | 0.48 | 0.86 |
| 91 | 14.60 | O 90% | 0.57 | 2.00 | 0.58 | 1.05 |
| 92 | 14.89 | O 86% | 0.54 | 1.86 | 0.48 | 0.96 |
| 93 | 15.08 | O 80% | 0.37 | 1.73 | 0.21 | 0.77 |
| 94 | 15.17 | O 90% | 0.50 | 1.98 | 0.53 | 1.00 |
| 95 | 15.31 | O 89% | 0.51 | 1.87 | 0.47 | 0.95 |
| 96 | 15.44 | O 88% | 0.45 | 2.11 | 0.22 | 0.93 |
| 97 | 15.52 | O 75% | 0.19 | 1.55 | 0.03 | 0.59 |
| 98 | 15.58 | O 81% | 0.38 | 1.75 | 0.18 | 0.77 |
| 99 | 15.76 | O 83% | 0.61 | 1.94 | 0.52 | 1.02 |
| 100 | 15.87 | O 85% | 0.43 | 1.85 | 0.41 | 0.90 |
| 101 | 16.04 | O 90% | 0.31 | 1.95 | 0.21 | 0.82 |
| 102 | 16.21 | O 60% | 0.74 | 1.34 | 0.40 | 0.83 |
| 103 | 16.26 | O 93% | 0.44 | 1.92 | 0.32 | 0.89 |
| 104 | 16.45 | O 93% | 0.36 | 1.82 | 0.47 | 0.88 |
| 105 | 16.73 | O 90% | 0.49 | 1.85 | 0.48 | 0.94 |
| 106 | 16.96 | O 96% | 0.27 | 1.91 | 0.14 | 0.77 |
| 107 | 17.08 | O 92% | 0.35 | 1.66 | 0.38 | 0.79 |
| 108 | 17.24 | O 89% | 0.36 | 1.63 | 0.34 | 0.78 |
| 109 | 17.27 | O 88% | 0.33 | 1.50 | 0.28 | 0.70 |
| 110 | 17.41 | O 90% | 0.40 | 1.41 | 0.45 | 0.75 |
| 111 | 17.56 | O 86% | 0.58 | 1.46 | 0.40 | 0.81 |
| 112 | 17.64 | O 87% | 0.27 | 1.46 | 0.29 | 0.67 |
| 113 | 17.85 | O 83% | 0.36 | 1.35 | 0.24 | 0.65 |
| 114 | 18.04 | O 83% | 0.56 | 1.08 | 0.39 | 0.68 |
| 115 | 18.08 | O 86% | 0.31 | 1.18 | 0.33 | 0.60 |
| 116 | 18.26 | O 92% | 0.26 | 1.02 | 0.28 | 0.52 |
| 117 | 18.31 | O 88% | 0.33 | 1.18 | 0.41 | 0.64 |
| 118 | 18.52 | O 85% | 0.45 | 1.01 | 0.31 | 0.59 |
| 119 | 18.54 | O 92% | 0.45 | 1.15 | 0.27 | 0.62 |
| 120 | 18.69 | O 79% | 0.30 | 1.06 | 0.20 | 0.52 |
| 121 | 18.81 | O 76% | 0.49 | 0.89 | 0.09 | 0.49 |
| 122 | 18.86 | O 75% | 0.33 | 0.90 | 0.13 | 0.45 |
| 123 | 19.12 | O 89% | 0.37 | 1.03 | 0.29 | 0.56 |
| 124 | 19.18 | O 86% | 0.31 | 1.35 | 0.30 | 0.65 |
| 125 | 19.48 | O 70% | 0.43 | 1.07 | 0.23 | 0.58 |
| 126 | 19.70 | O 95% | 0.18 | 1.04 | 0.56 | 0.59 |
| 127 | 21.80 | O 94% | 0.72 | 0.29 | 1.46 | 0.82 |
| 128 | 21.94 | O 95% | 0.83 | 0.52 | 1.66 | 1.01 |
| 129 | 22.02 | O 95% | 0.79 | 0.41 | 1.26 | 0.82 |
| 130 | 22.58 | O 96% | 1.01 | 0.54 | 1.96 | 1.17 |
| 131 | 22.84 | O 96% | 1.04 | 0.40 | 1.73 | 1.06 |
| 132 | 23.26 | O 97% | 0.86 | 0.44 | 1.61 | 0.97 |
| 133 | 23.71 | O 96% | 0.79 | 0.37 | 1.46 | 0.87 |
| 134 | 24.21 | O 97% | 0.95 | 0.47 | 1.87 | 1.10 |
| 135 | 24.71 | O 97% | 1.04 | 0.41 | 1.74 | 1.06 |

Over the whole mesh, with the branches numbered by frequency at each wave vector:

| Branch | Range (THz) | Mean γ | Its standard deviation | Heat capacity at 300 K (k) | Mostly |
| --- | --- | --- | --- | --- | --- |
| 1 | 0.10i to 0.78 | 0.60 | 0.80 | 0.994 | Tl 65% |
| 2 | 0.46 to 0.88 | 1.80 | 0.50 | 0.999 | Tl 68% |
| 3 | 0.51 to 1.15 | 1.28 | 0.59 | 0.998 | Tl 53% |
| 4 | 0.79 to 1.34 | 1.16 | 0.38 | 0.997 | Tl 46% |
| 5 | 1.01 to 1.46 | 1.49 | 0.60 | 0.996 | Tl 31% |
| 6 | 1.26 to 1.54 | 1.99 | 0.71 | 0.996 | Rb 42% |
| 7 | 1.40 to 1.67 | 1.74 | 0.66 | 0.995 | Ag 30% |
| 8 | 1.51 to 1.73 | 1.91 | 0.56 | 0.994 | Ag 43% |
| 9 | 1.59 to 1.79 | 1.73 | 0.52 | 0.994 | Ag 37% |
| 10 | 1.70 to 1.90 | 1.54 | 0.44 | 0.993 | Tl 35% |
| 11 | 1.79 to 1.96 | 1.60 | 0.47 | 0.992 | Ag 30% |
| 12 | 1.82 to 2.07 | 1.62 | 0.38 | 0.992 | Tl 31% |
| 13 | 1.89 to 2.18 | 1.59 | 0.32 | 0.991 | Rb 29% |
| 14 | 2.02 to 2.22 | 1.77 | 0.33 | 0.990 | Rb 37% |
| 15 | 2.07 to 2.38 | 1.52 | 0.29 | 0.989 | Rb 39% |
| 16 | 2.12 to 2.52 | 1.59 | 0.38 | 0.988 | Rb 50% |
| 17 | 2.28 to 2.63 | 1.52 | 0.30 | 0.987 | Rb 52% |
| 18 | 2.36 to 2.72 | 1.60 | 0.30 | 0.986 | Rb 51% |
| 19 | 2.45 to 2.80 | 1.49 | 0.37 | 0.985 | Rb 50% |
| 20 | 2.61 to 2.99 | 1.62 | 0.41 | 0.984 | Rb 50% |
| 21 | 2.70 to 3.07 | 1.46 | 0.38 | 0.982 | Rb 47% |
| 22 | 2.77 to 3.18 | 1.35 | 0.42 | 0.981 | Rb 43% |
| 23 | 2.88 to 3.32 | 1.24 | 0.33 | 0.980 | Rb 41% |
| 24 | 2.99 to 3.47 | 1.17 | 0.30 | 0.978 | Rb 36% |
| 25 | 3.13 to 3.62 | 1.05 | 0.38 | 0.976 | Sb 40% |
| 26 | 3.23 to 3.81 | 0.89 | 0.40 | 0.975 | Sb 48% |
| 27 | 3.38 to 4.00 | 0.78 | 0.34 | 0.972 | Sb 53% |
| 28 | 3.50 to 4.10 | 0.72 | 0.32 | 0.970 | Sb 58% |
| 29 | 3.61 to 4.20 | 0.76 | 0.33 | 0.969 | Sb 58% |
| 30 | 3.74 to 4.31 | 0.67 | 0.24 | 0.966 | Sb 62% |
| 31 | 3.92 to 4.40 | 0.68 | 0.27 | 0.964 | Sb 61% |
| 32 | 4.10 to 4.61 | 0.57 | 0.24 | 0.962 | Sb 63% |
| 33 | 4.20 to 4.66 | 0.54 | 0.22 | 0.960 | Sb 66% |
| 34 | 4.32 to 4.78 | 0.54 | 0.25 | 0.957 | Sb 67% |
| 35 | 4.48 to 4.96 | 0.61 | 0.24 | 0.955 | Sb 64% |
| 36 | 4.61 to 5.08 | 0.56 | 0.31 | 0.952 | Sb 64% |
| 37 | 4.76 to 5.14 | 0.42 | 0.25 | 0.950 | Sb 71% |
| 38 | 4.93 to 5.66 | 0.46 | 0.13 | 0.944 | Sb 64% |
| 39 | 5.26 to 6.03 | 0.48 | 0.22 | 0.935 | Sb 60% |
| 40 | 5.37 to 6.14 | 0.52 | 0.16 | 0.929 | Sb 51% |
| 41 | 5.70 to 6.29 | 0.53 | 0.19 | 0.924 | Sb 52% |
| 42 | 5.95 to 6.49 | 0.57 | 0.12 | 0.920 | Sb 51% |
| 43 | 6.10 to 6.96 | 0.41 | 0.20 | 0.912 | O 53% |
| 44 | 6.33 to 7.09 | 0.41 | 0.15 | 0.908 | O 58% |
| 45 | 6.60 to 7.19 | 0.41 | 0.14 | 0.903 | O 67% |
| 46 | 6.79 to 7.30 | 0.42 | 0.17 | 0.899 | O 66% |
| 47 | 7.09 to 7.44 | 0.46 | 0.14 | 0.894 | O 71% |
| 48 | 7.19 to 7.56 | 0.54 | 0.14 | 0.891 | O 71% |
| 49 | 7.33 to 7.65 | 0.49 | 0.13 | 0.888 | O 76% |
| 50 | 7.59 to 7.82 | 0.40 | 0.13 | 0.883 | O 72% |
| 51 | 7.75 to 8.01 | 0.54 | 0.14 | 0.878 | O 71% |
| 52 | 7.87 to 8.17 | 0.56 | 0.13 | 0.874 | O 66% |
| 53 | 8.07 to 8.24 | 0.63 | 0.17 | 0.870 | O 69% |
| 54 | 8.18 to 8.41 | 0.62 | 0.15 | 0.865 | O 69% |
| 55 | 8.30 to 8.66 | 0.60 | 0.08 | 0.861 | O 71% |
| 56 | 8.41 to 8.80 | 0.59 | 0.08 | 0.857 | O 70% |
| 57 | 8.62 to 8.89 | 0.70 | 0.10 | 0.852 | O 69% |
| 58 | 8.69 to 8.94 | 0.64 | 0.09 | 0.848 | O 70% |
| 59 | 8.96 to 9.15 | 0.45 | 0.08 | 0.842 | O 77% |
| 60 | 9.08 to 9.34 | 0.54 | 0.08 | 0.838 | O 78% |
| 61 | 9.15 to 9.44 | 0.62 | 0.10 | 0.834 | O 77% |
| 62 | 9.27 to 9.57 | 0.63 | 0.11 | 0.830 | O 74% |
| 63 | 9.50 to 9.79 | 0.61 | 0.08 | 0.824 | O 66% |
| 64 | 9.61 to 9.95 | 0.63 | 0.09 | 0.818 | O 70% |
| 65 | 9.81 to 10.19 | 0.62 | 0.09 | 0.812 | O 65% |
| 66 | 9.98 to 10.36 | 0.61 | 0.11 | 0.805 | O 60% |
| 67 | 10.20 to 10.56 | 0.73 | 0.13 | 0.800 | O 64% |
| 68 | 10.34 to 10.67 | 0.76 | 0.10 | 0.795 | O 66% |
| 69 | 10.47 to 10.97 | 0.75 | 0.10 | 0.787 | O 76% |
| 70 | 10.72 to 11.13 | 0.70 | 0.09 | 0.780 | O 79% |
| 71 | 10.90 to 11.29 | 0.65 | 0.07 | 0.775 | O 79% |
| 72 | 11.11 to 11.43 | 0.65 | 0.07 | 0.769 | O 77% |
| 73 | 11.31 to 11.56 | 0.84 | 0.13 | 0.762 | O 79% |
| 74 | 11.41 to 11.72 | 0.82 | 0.11 | 0.758 | O 82% |
| 75 | 11.61 to 11.84 | 0.68 | 0.08 | 0.752 | O 82% |
| 76 | 11.79 to 11.97 | 0.67 | 0.07 | 0.746 | O 75% |
| 77 | 11.97 to 12.22 | 0.66 | 0.11 | 0.739 | O 76% |
| 78 | 12.11 to 12.42 | 0.71 | 0.09 | 0.732 | O 77% |
| 79 | 12.35 to 12.80 | 0.71 | 0.05 | 0.723 | O 75% |
| 80 | 12.90 to 13.15 | 0.64 | 0.08 | 0.705 | O 75% |
| 81 | 13.03 to 13.26 | 0.78 | 0.25 | 0.700 | O 77% |
| 82 | 13.08 to 13.46 | 0.81 | 0.14 | 0.696 | O 84% |
| 83 | 13.28 to 13.61 | 0.87 | 0.14 | 0.691 | O 82% |
| 84 | 13.33 to 13.72 | 0.97 | 0.11 | 0.687 | O 86% |
| 85 | 13.44 to 13.86 | 0.93 | 0.10 | 0.682 | O 88% |
| 86 | 13.53 to 14.10 | 0.90 | 0.16 | 0.676 | O 84% |
| 87 | 14.00 to 14.22 | 0.86 | 0.08 | 0.666 | O 84% |
| 88 | 14.14 to 14.36 | 0.87 | 0.08 | 0.659 | O 81% |
| 89 | 14.22 to 14.56 | 0.82 | 0.10 | 0.654 | O 77% |
| 90 | 14.42 to 14.68 | 0.90 | 0.09 | 0.649 | O 83% |
| 91 | 14.60 to 14.79 | 0.94 | 0.05 | 0.643 | O 90% |
| 92 | 14.71 to 14.96 | 0.91 | 0.05 | 0.638 | O 89% |
| 93 | 14.85 to 15.14 | 0.91 | 0.07 | 0.632 | O 88% |
| 94 | 14.98 to 15.34 | 0.98 | 0.06 | 0.626 | O 89% |
| 95 | 15.15 to 15.43 | 0.95 | 0.06 | 0.621 | O 89% |
| 96 | 15.23 to 15.53 | 0.91 | 0.09 | 0.617 | O 87% |
| 97 | 15.39 to 15.63 | 0.81 | 0.13 | 0.613 | O 84% |
| 98 | 15.57 to 15.75 | 0.80 | 0.11 | 0.607 | O 81% |
| 99 | 15.65 to 15.83 | 0.90 | 0.05 | 0.604 | O 82% |
| 100 | 15.78 to 16.06 | 0.88 | 0.04 | 0.598 | O 84% |
| 101 | 15.87 to 16.33 | 0.88 | 0.04 | 0.591 | O 84% |
| 102 | 16.08 to 16.51 | 0.86 | 0.06 | 0.585 | O 83% |
| 103 | 16.19 to 16.58 | 0.82 | 0.05 | 0.580 | O 81% |
| 104 | 16.43 to 16.72 | 0.84 | 0.06 | 0.574 | O 85% |
| 105 | 16.62 to 17.02 | 0.83 | 0.06 | 0.566 | O 88% |
| 106 | 16.79 to 17.16 | 0.79 | 0.05 | 0.560 | O 89% |
| 107 | 16.95 to 17.30 | 0.79 | 0.05 | 0.554 | O 88% |
| 108 | 17.10 to 17.44 | 0.79 | 0.06 | 0.549 | O 88% |
| 109 | 17.24 to 17.57 | 0.78 | 0.06 | 0.545 | O 87% |
| 110 | 17.31 to 17.71 | 0.79 | 0.04 | 0.540 | O 89% |
| 111 | 17.42 to 17.85 | 0.74 | 0.06 | 0.536 | O 88% |
| 112 | 17.54 to 17.96 | 0.69 | 0.07 | 0.531 | O 84% |
| 113 | 17.74 to 18.12 | 0.64 | 0.05 | 0.525 | O 86% |
| 114 | 17.99 to 18.18 | 0.60 | 0.06 | 0.519 | O 87% |
| 115 | 18.09 to 18.27 | 0.57 | 0.04 | 0.516 | O 89% |
| 116 | 18.20 to 18.38 | 0.57 | 0.05 | 0.513 | O 88% |
| 117 | 18.32 to 18.52 | 0.55 | 0.04 | 0.508 | O 84% |
| 118 | 18.46 to 18.67 | 0.55 | 0.04 | 0.503 | O 84% |
| 119 | 18.52 to 18.76 | 0.54 | 0.04 | 0.500 | O 84% |
| 120 | 18.66 to 18.89 | 0.54 | 0.04 | 0.497 | O 82% |
| 121 | 18.73 to 18.93 | 0.54 | 0.04 | 0.494 | O 88% |
| 122 | 18.82 to 19.11 | 0.56 | 0.05 | 0.489 | O 87% |
| 123 | 19.00 to 19.34 | 0.57 | 0.06 | 0.483 | O 82% |
| 124 | 19.15 to 19.66 | 0.58 | 0.05 | 0.473 | O 78% |
| 125 | 19.46 to 19.96 | 0.59 | 0.03 | 0.465 | O 85% |
| 126 | 19.68 to 20.80 | 0.65 | 0.05 | 0.454 | O 81% |
| 127 | 21.45 to 21.80 | 0.88 | 0.06 | 0.401 | O 95% |
| 128 | 21.74 to 22.42 | 0.93 | 0.08 | 0.390 | O 94% |
| 129 | 22.04 to 22.64 | 1.00 | 0.12 | 0.377 | O 95% |
| 130 | 22.42 to 22.91 | 1.00 | 0.15 | 0.370 | O 96% |
| 131 | 22.83 to 23.21 | 0.95 | 0.11 | 0.362 | O 96% |
| 132 | 23.19 to 23.43 | 1.03 | 0.04 | 0.350 | O 96% |
| 133 | 23.72 to 24.03 | 0.91 | 0.02 | 0.335 | O 96% |
| 134 | 24.23 to 24.69 | 1.10 | 0.03 | 0.322 | O 96% |
| 135 | 24.54 to 25.59 | 1.06 | 0.02 | 0.310 | O 95% |

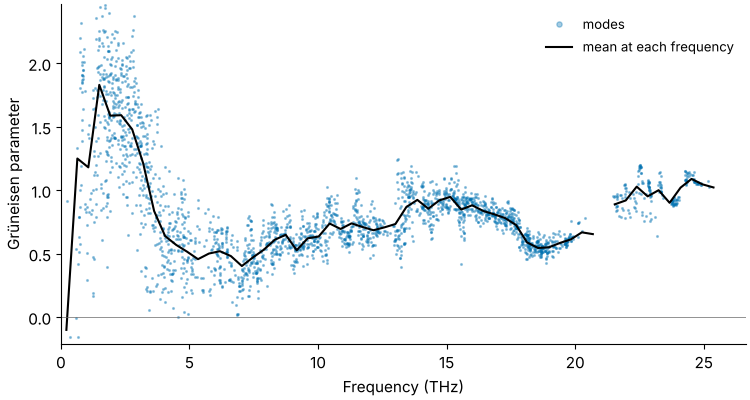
The volume Grüneisen parameters of 2,500 modes of S7 picked at random from the mesh, of which 18 lie outside the plot. A positive one softens as the crystal swells. Modes with a negative one hold 0.3% of the heat capacity at 300 K.

#### Expansion to first order

Warming at a fixed cell builds up a thermal pressure, positive in compression, whose slope with temperature is Σ c·γᵢ/V over the modes, where c is a mode's heat capacity. Letting the cell yield turns that into α = S·Σ c·γ/V. At 300 K, Cv = 2.2684 k per atom and V = 14.415 Å³ per atom, so Cv/V = 2.1726 MPa/K.

| Direction | γ, weighted by heat capacity | Thermal pressure's slope (MPa/K) | α (10⁻⁶/K) |
| --- | --- | --- | --- |
| xx | 0.783 | 1.702 | 16.72 |
| yy | 1.000 | 2.172 | 5.88 |
| zz | 0.852 | 1.851 | 3.82 |
| yz | 0.057 | 0.124 | 1.29 |
| xz | 0.109 | 0.236 | −5.31 |
| xy | −0.062 | −0.136 | 4.23 |

The first three add up to a volume coefficient of 26.4×10⁻⁶/K, and the shears are engineering strains. The tensor's principal values are 2.9, 6.0, 17.6×10⁻⁶/K. Zero-point motion alone swells the static cell by 0.60% in volume. The heat capacity at constant pressure adds T·V·α·C·α, which is 0.0146 k per atom at 300 K.

| T (K) | γ = αBV/Cv | α along a (10⁻⁶/K) | along b | along c | α volume | Volume over the static one (%) | Cp (J/(K mol of atoms)) |
| --- | --- | --- | --- | --- | --- | --- | --- |
| 30 | 1.794 | 7.85 | 0.56 | −1.01 | 7.46 | 0.610 | 2.271 |
| 40 | 1.688 | 10.17 | 0.74 | −0.70 | 10.20 | 0.619 | 3.299 |
| 50 | 1.576 | 11.78 | 0.89 | −0.40 | 12.22 | 0.630 | 4.234 |
| 75 | 1.330 | 13.94 | 1.27 | 0.24 | 15.39 | 0.665 | 6.326 |
| 100 | 1.151 | 14.87 | 1.76 | 0.81 | 17.42 | 0.706 | 8.272 |
| 125 | 1.028 | 15.35 | 2.33 | 1.35 | 19.06 | 0.752 | 10.137 |
| 150 | 0.944 | 15.67 | 2.93 | 1.85 | 20.52 | 0.802 | 11.891 |
| 200 | 0.845 | 16.12 | 4.08 | 2.71 | 23.02 | 0.911 | 14.920 |
| 250 | 0.794 | 16.46 | 4.98 | 3.37 | 24.96 | 1.031 | 17.250 |
| 300 | 0.764 | 16.72 | 5.66 | 3.87 | 26.42 | 1.160 | 18.982 |
| 350 | 0.746 | 16.92 | 6.15 | 4.24 | 27.50 | 1.294 | 20.264 |
| 400 | 0.734 | 17.07 | 6.51 | 4.52 | 28.31 | 1.434 | 21.225 |
| 450 | 0.726 | 17.19 | 6.78 | 4.74 | 28.93 | 1.577 | 21.957 |
| 500 | 0.720 | 17.28 | 6.98 | 4.90 | 29.40 | 1.723 | 22.526 |
| 600 | 0.713 | 17.41 | 7.27 | 5.13 | 30.07 | 2.021 | 23.339 |
| 700 | 0.708 | 17.49 | 7.45 | 5.29 | 30.50 | 2.324 | 23.885 |
| 800 | 0.705 | 17.55 | 7.57 | 5.39 | 30.79 | 2.630 | 24.275 |
| 900 | 0.703 | 17.59 | 7.66 | 5.46 | 30.99 | 2.939 | 24.568 |
| 1000 | 0.702 | 17.62 | 7.72 | 5.51 | 31.14 | 3.250 | 24.800 |

Under 30 K the mesh is too coarse for the few modes that count.

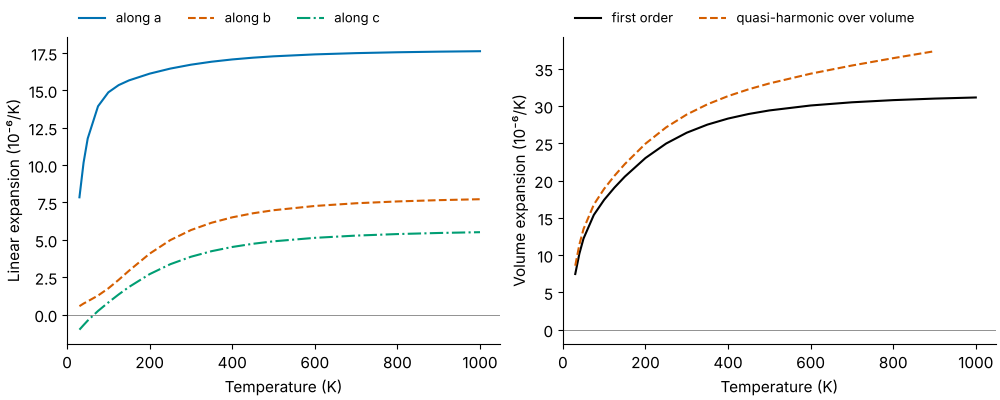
The coefficients of thermal expansion of S7, along the conventional cell's axes to first order (left) and of its volume (right). The quasi-harmonic curve ends where its least free energy leaves the volumes in the fit, or at 1,000 K.

#### The quasi-harmonic approximation over volume

At each of these volumes the cell's shape and the atoms were relaxed in the static potential, and the phonons were calculated again. Energies are in meV per atom, the static one being measured from the static minimum.

| Change (%) | Volume (Å³/atom) | Static energy | Static pressure (GPa) | Lowest mode (THz) | Mean (THz) | Phonons' free energy at 0 K | 300 K | 600 K | 900 K | In the fit |
| --- | --- | --- | --- | --- | --- | --- | --- | --- | --- | --- |
| −3.5 | 13.911 | 3.78 | 2.504 | 0.06 | 11.016 | 68.34 | 35.81 | −54.94 | −182.31 | yes |
| −2.0 | 14.127 | 1.19 | 1.356 | 0.06i | 10.926 | 67.78 | 34.77 | −56.72 | −184.91 | yes |
| −1.0 | 14.271 | 0.29 | 0.652 | 0.05i | 10.867 | 67.42 | 34.08 | −57.92 | −186.65 | yes |
| 0.0 | 14.415 | 0.00 | 0.000 | 0.07i | 10.811 | 67.07 | 33.42 | −59.08 | −188.34 | yes |
| 1.0 | 14.559 | 0.28 | −0.605 | 0.11i | 10.757 | 66.73 | 32.75 | −60.25 | −190.03 | yes |
| 2.0 | 14.704 | 1.07 | −1.159 | 0.12i | 10.706 | 66.41 | 32.12 | −61.36 | −191.65 | yes |
| 3.5 | 14.920 | 3.15 | −1.884 | 0.14i | 10.636 | 65.98 | 31.16 | −63.06 | −194.14 | yes |
| 5.0 | 15.136 | 6.01 | −2.370 | 0.13i | 10.598 | 65.75 | 30.97 | −63.31 | −194.48 | no |
| 7.0 | 15.424 | 10.75 | −2.819 | 0.36i | 10.558 | 65.49 | 30.72 | −63.66 | −194.94 | no |
| 9.5 | 15.785 | 17.48 | −3.175 | 0.31i | 10.522 | 65.27 | 30.52 | −63.93 | −195.31 | no |

Modes that are imaginary or under 0.1 THz are left out of the sums, and take their entropy with them. So the fit uses the longest run of volumes round the static one in which a real lowest mode keeps a third of its frequency, the share that is left out changes by under 0.05%, the cell relaxed, and the results lie on smooth curves.

The static energy is fitted by a third-order Birch–Murnaghan curve, which gives the calculated pressures within 0.03 GPa, and the phonons' free energy by a parabola, which misses it at 300 K by at most 0.008 meV per atom. Their sum F is least at the equilibrium volume. There B = V·∂²F/∂V², α = (∂s/∂V)/B with s the entropy, and Cp = Cv + T·V·B·α².

| T (K) | Volume (Å³/atom) | B (GPa) | α volume (10⁻⁶/K) | The same to first order | Cp (J/(K mol of atoms)) |
| --- | --- | --- | --- | --- | --- |
| 0 | 14.5016 | 61.6 | 0.0 | 0.0 | 0.000 |
| 50 | 14.5064 | 61.3 | 13.5 | 12.2 | 4.264 |
| 75 | 14.5120 | 61.1 | 16.8 | 15.4 | 6.353 |
| 100 | 14.5183 | 60.8 | 18.9 | 17.4 | 8.301 |
| 125 | 14.5256 | 60.6 | 20.6 | 19.1 | 10.172 |
| 150 | 14.5334 | 60.3 | 22.2 | 20.5 | 11.932 |
| 200 | 14.5506 | 59.8 | 24.9 | 23.0 | 14.970 |
| 250 | 14.5695 | 59.2 | 27.1 | 25.0 | 17.305 |
| 300 | 14.5899 | 58.7 | 28.9 | 26.4 | 19.037 |
| 350 | 14.6116 | 58.1 | 30.2 | 27.5 | 20.319 |
| 400 | 14.6341 | 57.5 | 31.3 | 28.3 | 21.278 |
| 450 | 14.6573 | 56.9 | 32.2 | 28.9 | 22.009 |
| 500 | 14.6812 | 56.3 | 33.0 | 29.4 | 22.577 |
| 600 | 14.7309 | 55.1 | 34.3 | 30.1 | 23.391 |
| 700 | 14.7824 | 53.9 | 35.4 | 30.5 | 23.941 |
| 800 | 14.8356 | 52.7 | 36.4 | 30.8 | 24.338 |
| 900 | 14.8904 | 51.5 | 37.3 | 31.0 | 24.643 |

By 1000 K the least free energy has left the volumes in the fit, and no value is given.

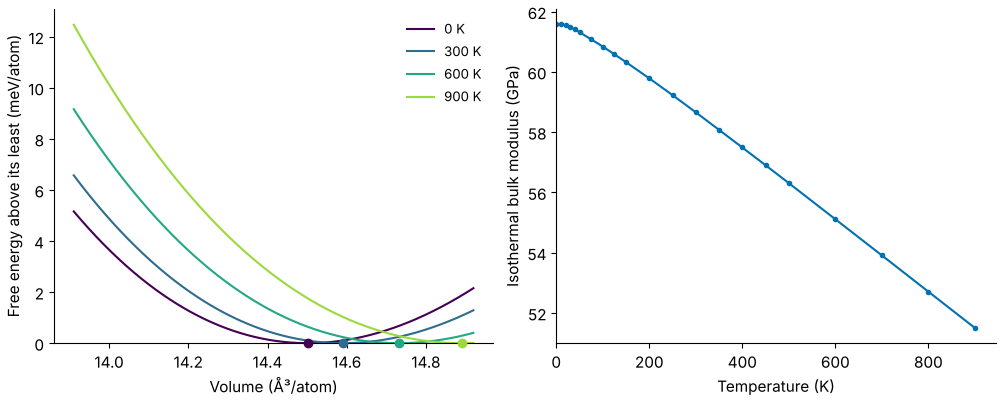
The fitted quasi-harmonic free energy of S7 against volume, each curve measured from its own lowest value, with a dot on each minimum that lies inside the range (left). The bulk modulus is the curvature at the minimum (right).

#### Error bars

The first-order calculation was repeated with a supercell of 1440 atoms, a mesh of 6×6×4 and strains of ±1.0%. Its lowest mode is 0.25 THz. At 300 K the two runs give the following.

| Run | α along a (10⁻⁶/K) | along b | along c | α volume | γ = αBV/Cv | Static B (GPa) | Cp (J/(K mol of atoms)) | Entropy (J/(K mol of atoms)) |
| --- | --- | --- | --- | --- | --- | --- | --- | --- |
| Main | 16.72 | 5.66 | 3.87 | 26.42 | 0.76 | 62.84 | 18.98 | 21.78 |
| Repeated | 17.00 | 5.56 | 4.14 | 26.78 | 0.78 | 62.89 | 18.99 | 21.78 |

The fit over volume was repeated without an outer volume.

| Fit | B (GPa) | α volume (10⁻⁶/K) |
| --- | --- | --- |
| All volumes | 58.66 | 28.86 |
| Without the smallest | 58.74 | 28.82 |
| Without the largest | 59.32 | 28.26 |

| Value | Source | Arithmetic | Change |
| --- | --- | --- | --- |
| Volume expansion, first order (10⁻⁶/K) | supercell, mesh and strain | 26.78 − 26.42 | 0.36 |
| Volume expansion, first order (10⁻⁶/K) | the two theories | 28.86 − 26.42 | 2.44 |
| Volume expansion, quasi-harmonic over volume (10⁻⁶/K) | the two theories | 26.42 − 28.86 | −2.44 |
| Volume expansion, quasi-harmonic over volume (10⁻⁶/K) | the fit's range | 28.26 − 28.86 | −0.60 |
| Grüneisen parameter, αBV/Cv | supercell, mesh and strain | 0.78 − 0.76 | 0.02 |
| Grüneisen parameter, αBV/Cv | the two theories | 2.44 × 0.0289, which is BV/Cv in 10⁶ K | 0.07 |
| Cp (J/(K mol of atoms)) | supercell, mesh and strain | 18.99 − 18.98 | 0.01 |
| Cp (J/(K mol of atoms)) | the expansion's bar | 2 × 2.47/26.42 × 0.12, which is Cp − Cv | 0.02 |
| Vibrational entropy (J/(K mol of atoms)) | supercell, mesh and strain | 21.78 − 21.78 | 0.00 |
| Static bulk modulus (GPa) | supercell, mesh and strain | 62.89 − 62.84 | 0.05 |
| Bulk modulus, quasi-harmonic over volume (GPa) | the fit's range | 59.32 − 58.66 | 0.66 |

A value's bar is the root of the sum of the squares of its changes, and at least one in the last place that is printed.

### The polymorph's values

| At 300 K | Value | Error bar | The bar covers |
| --- | --- | --- | --- |
| Volume expansion, first order (10⁻⁶/K) | 26.4 | ±2.5 | supercell, mesh and strain; the two theories |
| Volume expansion, quasi-harmonic over volume (10⁻⁶/K) | 28.9 | ±2.5 | the two theories; the fit's range |
| Grüneisen parameter, αBV/Cv | 0.76 | ±0.07 | supercell, mesh and strain; the two theories |
| Cp (J/(K mol of atoms)) | 18.98 | ±0.02 | supercell, mesh and strain; the expansion's bar |
| Vibrational entropy (J/(K mol of atoms)) | 21.78 | ±0.01 | supercell, mesh and strain |
| Static bulk modulus (GPa) | 62.8 | ±0.1 | supercell, mesh and strain |
| Bulk modulus, quasi-harmonic over volume (GPa) | 58.7 | ±0.7 | the fit's range |
| Cp (J/(g K)) | 0.353 | ±0.001 | supercell, mesh and strain; the expansion's bar |
| Debye temperature of the hot limit, from the mean square frequency (K) | 783 | not calculated | nothing |

The linear expansion of S7 at 300 K, to first order and in 10⁻⁶/K, is:

| Run | Along a | Along b | Along c | Least principal value | Middle | Greatest |
| --- | --- | --- | --- | --- | --- | --- |
| Main | 16.7 | 5.7 | 3.9 | 2.9 | 6.0 | 17.6 |
| Repeated with other settings | 17.0 | 5.6 | 4.1 | 3.0 | 6.0 | 17.8 |

As a test, six supercells were drawn from the harmonic phonons' own distribution of displacements, with zero-point motion. This is the rms force that the harmonic constants miss in them, as a share of the whole, at the first of 100, 300 and 600 K where it passes 40%. The test's supercell is smaller than the phonons', and has harmonic constants of its own. A large share need not shift an element's mean frequency much.

| T (K) | All atoms of S7 | Li | O | Rb | Ag | Sb | Tl |
| --- | --- | --- | --- | --- | --- | --- | --- |
| 300 | 21% | 28% | 20% | 27% | 44% | 20% | 41% |

No bar covers anharmonicity beyond the quasi-harmonic level or the functional's error. With the force constants interpolated between the supercell's own wave vectors, S7 has imaginary modes down to 0.33i THz, which are left out of any sum that meets them. At q = (1/4, 0, −1/4) in the conventional cell's reciprocal axes, interpolation gives 0.33i THz, and a supercell that holds that wave vector gives 0.39 THz. So that mode is an artefact of the interpolation. False softness tends to overstate the atoms' thermal motion, and makes other values that hang on the lowest modes less sure. For Ag in S7 44% of the rms force isn't harmonic at 300 K, so that element's motion is rough from there. No separate long-range electric term is added to the phonons, so the splitting of longitudinal from transverse optical modes is missing at Γ and rough near it. Values above room temperature assume that the phase survives.

## Thermal conductivity of the lattice of polymorph S7

The phonons here are calculated in the learned interatomic potential that was used for the structure search.

Phonons carry heat in two ways. Each mode travels as a particle until it is scattered, which gives κ = Σ c·v·v·τ/V from its heat capacity c, group velocity v and lifetime τ. Where branches lie closer together than their widths, heat also passes between them like a wave. That second part, the coherence, comes from the terms of the Green–Kubo formula that join two different branches at one wave vector, each weighted by a Lorentzian of their difference in frequency with the sum of their widths. It is negligible in simple crystals, but its share grows with temperature, and it can dominate in large or soft cells. Both need the modes' widths, and so the cubic part of the energy.

### Polymorph S7

The structure (45 atoms in the primitive cell) is at rest in the potential, and its harmonic constants come from a supercell of 2610 atoms.

#### How anharmonic it is

Six supercells were drawn at each temperature from the harmonic phonons' own distribution of displacements, with zero-point motion and without modes under 0.3 THz. The measure is the rms of the force that the harmonic constants miss, over the rms of the whole force. The test's supercell is smaller than the phonons', and has harmonic constants of its own. Perturbation theory is taken here to be rough where that passes 0.4.

| T (K) | All atoms | Li | O | Rb | Ag | Sb | Tl |
| --- | --- | --- | --- | --- | --- | --- | --- |
| 100 | 0.181 | 0.254 | 0.175 | 0.181 | 0.269 | 0.183 | 0.311 |
| 300 | 0.208 | 0.281 | 0.200 | 0.274 | 0.440 | 0.200 | 0.408 |
| 600 | 0.288 | 0.403 | 0.276 | 0.420 | 0.617 | 0.245 | 0.642 |

#### Third-order force constants

Each atom of the primitive cell was moved by ±0.03 Å along each axis, together with each atom within 5.27 Å of it, in a supercell of 180 atoms. That took 71,028 supercells. From the force F on a third atom, Φ = −[F(+,+) − F(+,−) − F(−,+) + F(−,−)]/(4h²), where h is the step. The constants were kept for the 42,843 ordered sets of three atoms, the first in the primitive cell, that all lie within that range of one another. They should not depend on the order of the three, and averaging over the orders changed them by 0.46%. They should also sum to zero over any one atom, since moving the whole crystal costs nothing. The cut-off breaks that rule slightly, and restoring it changed them by 0.74%.

#### Widths

A mode decays into two others, or merges with one, at a rate given by the golden rule, and its width is that rate over 2π. The sum runs over a mesh of 100 wave vectors, of which 51 are distinct, with tetrahedra for the conservation of energy. Natural isotopes add a width that doesn't depend on temperature. Widths here are full widths in THz, and a lifetime is τ = 1/(2π × width). These are the optical modes at Γ. The rule fails for a mode that is wider than its frequency, and overstates the isotopes' width in a flat branch. No separate long-range electric term is added to the phonons, so the splitting of longitudinal from transverse optical modes is missing at Γ and rough near it.

| Mode | THz | Width at 100 K | 300 K | 600 K | From isotopes | Lifetime at 300 K (ps) |
| --- | --- | --- | --- | --- | --- | --- |
| 4 | 0.76 | 0.0262 | 0.0832 | 0.1678 | 0.0001 | 1.91 |
| 5 | 0.98 | 0.0208 | 0.0661 | 0.1333 | 0.0000 | 2.41 |
| 6 | 1.29 | 0.0237 | 0.0764 | 0.1548 | 0.0000 | 2.08 |
| 7 | 1.43 | 0.0131 | 0.0456 | 0.0937 | 0.0002 | 3.48 |
| 8 | 1.52 | 0.0261 | 0.0836 | 0.1689 | 0.0003 | 1.90 |
| 9 | 1.61 | 0.0305 | 0.0985 | 0.1993 | 0.0003 | 1.61 |
| 10 | 1.71 | 0.0404 | 0.1268 | 0.2555 | 0.0003 | 1.25 |
| 11 | 1.79 | 0.0205 | 0.0673 | 0.1370 | 0.0005 | 2.34 |
| 12 | 1.83 | 0.0244 | 0.0789 | 0.1597 | 0.0005 | 2.01 |
| 13 | 1.89 | 0.0104 | 0.0351 | 0.0719 | 0.0003 | 4.50 |
| 14 | 2.04 | 0.0377 | 0.1196 | 0.2416 | 0.0005 | 1.33 |
| 15 | 2.08 | 0.0290 | 0.0917 | 0.1855 | 0.0003 | 1.73 |
| 16 | 2.32 | 0.0139 | 0.0452 | 0.0916 | 0.0005 | 3.48 |
| 17 | 2.45 | 0.0230 | 0.0745 | 0.1514 | 0.0007 | 2.11 |
| 18 | 2.47 | 0.0210 | 0.0682 | 0.1389 | 0.0006 | 2.31 |
| 19 | 2.58 | 0.0211 | 0.0664 | 0.1346 | 0.0008 | 2.37 |
| 20 | 2.60 | 0.0098 | 0.0336 | 0.0697 | 0.0002 | 4.71 |
| 21 | 2.69 | 0.0116 | 0.0395 | 0.0819 | 0.0001 | 4.02 |
| 22 | 2.86 | 0.0546 | 0.1642 | 0.3300 | 0.0010 | 0.964 |
| 23 | 3.00 | 0.0308 | 0.1016 | 0.2076 | 0.0006 | 1.56 |
| 24 | 3.10 | 0.0261 | 0.0853 | 0.1746 | 0.0007 | 1.85 |
| 25 | 3.21 | 0.0313 | 0.0978 | 0.1982 | 0.0011 | 1.61 |
| 26 | 3.33 | 0.0370 | 0.1173 | 0.2383 | 0.0006 | 1.35 |
| 27 | 3.62 | 0.0350 | 0.1128 | 0.2304 | 0.0004 | 1.41 |
| 28 | 3.66 | 0.0493 | 0.1569 | 0.3190 | 0.0004 | 1.01 |
| 29 | 3.69 | 0.0248 | 0.0820 | 0.1688 | 0.0003 | 1.93 |
| 30 | 3.89 | 0.0219 | 0.0757 | 0.1578 | 0.0004 | 2.09 |
| 31 | 4.03 | 0.0267 | 0.0864 | 0.1774 | 0.0006 | 1.83 |
| 32 | 4.12 | 0.0365 | 0.1190 | 0.2444 | 0.0004 | 1.33 |
| 33 | 4.19 | 0.0307 | 0.0982 | 0.2005 | 0.0006 | 1.61 |
| 34 | 4.53 | 0.0305 | 0.1033 | 0.2136 | 0.0009 | 1.53 |
| 35 | 4.71 | 0.0200 | 0.0728 | 0.1561 | 0.0008 | 2.16 |
| 36 | 4.84 | 0.0148 | 0.0586 | 0.1279 | 0.0009 | 2.67 |
| 37 | 4.93 | 0.0266 | 0.0910 | 0.1891 | 0.0003 | 1.74 |
| 38 | 5.26 | 0.0253 | 0.0867 | 0.1817 | 0.0002 | 1.83 |
| 39 | 5.50 | 0.0288 | 0.1010 | 0.2118 | 0.0002 | 1.57 |
| 40 | 6.13 | 0.0254 | 0.1019 | 0.2195 | 0.0003 | 1.56 |
| 41 | 6.25 | 0.0285 | 0.1015 | 0.2145 | 0.0005 | 1.56 |
| 42 | 6.46 | 0.0364 | 0.1247 | 0.2608 | 0.0012 | 1.26 |
| 43 | 6.96 | 0.0266 | 0.1075 | 0.2297 | 0.0012 | 1.46 |
| 44 | 7.07 | 0.0232 | 0.0937 | 0.2003 | 0.0008 | 1.68 |
| 45 | 7.13 | 0.0262 | 0.1049 | 0.2241 | 0.0008 | 1.51 |
| 46 | 7.19 | 0.0304 | 0.1120 | 0.2377 | 0.0008 | 1.41 |
| 47 | 7.36 | 0.0298 | 0.1237 | 0.2661 | 0.0013 | 1.27 |
| 48 | 7.51 | 0.0294 | 0.1135 | 0.2411 | 0.0020 | 1.38 |
| 49 | 7.63 | 0.0305 | 0.1101 | 0.2318 | 0.0065 | 1.37 |
| 50 | 7.71 | 0.0198 | 0.0757 | 0.1615 | 0.0034 | 2.01 |
| 51 | 7.79 | 0.0349 | 0.1231 | 0.2587 | 0.0004 | 1.29 |
| 52 | 7.89 | 0.0290 | 0.1088 | 0.2306 | 0.0013 | 1.45 |
| 53 | 8.10 | 0.0395 | 0.1624 | 0.3602 | 0.0005 | 0.977 |
| 54 | 8.33 | 0.0311 | 0.1166 | 0.2498 | 0.0014 | 1.35 |
| 55 | 8.63 | 0.0364 | 0.1399 | 0.3020 | 0.0007 | 1.13 |
| 56 | 8.78 | 0.0248 | 0.1016 | 0.2227 | 0.0008 | 1.56 |
| 57 | 8.86 | 0.0442 | 0.1658 | 0.3601 | 0.0015 | 0.951 |
| 58 | 8.95 | 0.0303 | 0.1154 | 0.2476 | 0.0009 | 1.37 |
| 59 | 9.06 | 0.0270 | 0.1212 | 0.2719 | 0.0024 | 1.29 |
| 60 | 9.13 | 0.0226 | 0.0935 | 0.2045 | 0.0005 | 1.69 |
| 61 | 9.20 | 0.0293 | 0.1222 | 0.2673 | 0.0011 | 1.29 |
| 62 | 9.25 | 0.0246 | 0.1116 | 0.2494 | 0.0014 | 1.41 |
| 63 | 9.45 | 0.0171 | 0.0713 | 0.1553 | 0.0009 | 2.20 |
| 64 | 9.65 | 0.0399 | 0.1398 | 0.2997 | 0.0008 | 1.13 |
| 65 | 9.79 | 0.0307 | 0.1183 | 0.2545 | 0.0020 | 1.32 |
| 66 | 10.00 | 0.0459 | 0.1539 | 0.3224 | 0.0009 | 1.03 |
| 67 | 10.24 | 0.0376 | 0.1306 | 0.2771 | 0.0007 | 1.21 |
| 68 | 10.36 | 0.0430 | 0.1369 | 0.2847 | 0.0008 | 1.16 |
| 69 | 10.41 | 0.0421 | 0.1339 | 0.2783 | 0.0024 | 1.17 |
| 70 | 10.89 | 0.0490 | 0.1440 | 0.2953 | 0.0023 | 1.09 |
| 71 | 11.11 | 0.0421 | 0.1320 | 0.2743 | 0.0020 | 1.19 |
| 72 | 11.16 | 0.0458 | 0.1360 | 0.2804 | 0.0031 | 1.14 |
| 73 | 11.46 | 0.0606 | 0.1808 | 0.3707 | 0.0285 | 0.761 |
| 74 | 11.65 | 0.0621 | 0.1927 | 0.3959 | 0.0011 | 0.821 |
| 75 | 11.73 | 0.0397 | 0.1247 | 0.2596 | 0.0036 | 1.24 |
| 76 | 11.90 | 0.0533 | 0.1554 | 0.3175 | 0.0235 | 0.890 |
| 77 | 12.09 | 0.0608 | 0.1803 | 0.3686 | 0.0057 | 0.856 |
| 78 | 12.23 | 0.0504 | 0.1525 | 0.3157 | 0.0117 | 0.969 |
| 79 | 12.55 | 0.0600 | 0.1837 | 0.3782 | 0.0055 | 0.842 |
| 80 | 12.89 | 0.1072 | 0.2974 | 0.6016 | 0.0000 | 0.535 |
| 81 | 13.07 | 0.0762 | 0.2316 | 0.4769 | 0.0303 | 0.608 |
| 82 | 13.22 | 0.0637 | 0.2315 | 0.4904 | 0.0040 | 0.676 |
| 83 | 13.28 | 0.0958 | 0.2611 | 0.5248 | 0.0350 | 0.537 |
| 84 | 13.37 | 0.0715 | 0.2312 | 0.4800 | 0.0131 | 0.652 |
| 85 | 13.51 | 0.0679 | 0.1906 | 0.3868 | 0.0133 | 0.780 |
| 86 | 13.67 | 0.0696 | 0.1957 | 0.3971 | 0.0080 | 0.782 |
| 87 | 14.03 | 0.0966 | 0.2405 | 0.4796 | 0.0039 | 0.651 |
| 88 | 14.18 | 0.0869 | 0.2474 | 0.5111 | 0.0025 | 0.637 |
| 89 | 14.22 | 0.0700 | 0.1919 | 0.3891 | 0.0073 | 0.799 |
| 90 | 14.45 | 0.0997 | 0.2688 | 0.5490 | 0.0333 | 0.527 |
| 91 | 14.60 | 0.0688 | 0.2364 | 0.5091 | 0.0016 | 0.669 |
| 92 | 14.89 | 0.0794 | 0.2145 | 0.4328 | 0.0091 | 0.712 |
| 93 | 15.08 | 0.0837 | 0.2087 | 0.4133 | 0.0192 | 0.699 |
| 94 | 15.17 | 0.0695 | 0.2130 | 0.4415 | 0.0015 | 0.742 |
| 95 | 15.31 | 0.0712 | 0.2051 | 0.4189 | 0.0045 | 0.759 |
| 96 | 15.44 | 0.0479 | 0.1378 | 0.2823 | 0.0035 | 1.13 |
| 97 | 15.52 | 0.0719 | 0.1867 | 0.3705 | 0.0781 | 0.601 |
| 98 | 15.58 | 0.0585 | 0.1647 | 0.3330 | 0.0078 | 0.923 |
| 99 | 15.76 | 0.0883 | 0.2287 | 0.4544 | 0.0560 | 0.559 |
| 100 | 15.87 | 0.0646 | 0.1790 | 0.3608 | 0.0082 | 0.850 |
| 101 | 16.04 | 0.0716 | 0.1862 | 0.3696 | 0.0019 | 0.846 |
| 102 | 16.21 | 0.1041 | 0.2630 | 0.5202 | 0.0973 | 0.442 |
| 103 | 16.26 | 0.0843 | 0.2348 | 0.4768 | 0.0033 | 0.668 |
| 104 | 16.45 | 0.0765 | 0.2045 | 0.4118 | 0.0029 | 0.767 |
| 105 | 16.73 | 0.0929 | 0.2391 | 0.4747 | 0.0068 | 0.647 |
| 106 | 16.96 | 0.0658 | 0.1621 | 0.3183 | 0.0034 | 0.962 |
| 107 | 17.08 | 0.0830 | 0.1918 | 0.3728 | 0.0026 | 0.819 |
| 108 | 17.24 | 0.0970 | 0.2261 | 0.4388 | 0.0099 | 0.674 |
| 109 | 17.27 | 0.0910 | 0.2194 | 0.4301 | 0.0100 | 0.694 |
| 110 | 17.41 | 0.0916 | 0.2278 | 0.4498 | 0.0081 | 0.675 |
| 111 | 17.56 | 0.0921 | 0.2306 | 0.4568 | 0.0091 | 0.664 |
| 112 | 17.64 | 0.0876 | 0.2003 | 0.3880 | 0.0191 | 0.726 |
| 113 | 17.85 | 0.1131 | 0.2301 | 0.4346 | 0.0067 | 0.672 |
| 114 | 18.04 | 0.1336 | 0.2689 | 0.5065 | 0.0396 | 0.516 |
| 115 | 18.08 | 0.1186 | 0.2434 | 0.4602 | 0.0167 | 0.612 |
| 116 | 18.26 | 0.1309 | 0.2607 | 0.4888 | 0.0131 | 0.581 |
| 117 | 18.31 | 0.1278 | 0.2598 | 0.4902 | 0.0045 | 0.602 |
| 118 | 18.52 | 0.1289 | 0.2593 | 0.4880 | 0.0529 | 0.510 |
| 119 | 18.54 | 0.1381 | 0.2625 | 0.4880 | 0.0106 | 0.583 |
| 120 | 18.69 | 0.1574 | 0.3108 | 0.5817 | 0.0962 | 0.391 |
| 121 | 18.81 | 0.1238 | 0.2587 | 0.4896 | 0.1144 | 0.427 |
| 122 | 18.86 | 0.1361 | 0.2700 | 0.5058 | 0.0655 | 0.474 |
| 123 | 19.12 | 0.1238 | 0.2371 | 0.4404 | 0.0358 | 0.583 |
| 124 | 19.18 | 0.1061 | 0.2211 | 0.4199 | 0.0164 | 0.670 |
| 125 | 19.48 | 0.1216 | 0.2648 | 0.5050 | 0.0519 | 0.503 |
| 126 | 19.70 | 0.1241 | 0.2356 | 0.4356 | 0.0204 | 0.622 |
| 127 | 21.80 | 0.2113 | 0.3860 | 0.7073 | 0.0004 | 0.412 |
| 128 | 21.94 | 0.2499 | 0.4344 | 0.7861 | 0.0230 | 0.348 |
| 129 | 22.02 | 0.2178 | 0.4016 | 0.7380 | 0.0065 | 0.390 |
| 130 | 22.58 | 0.3248 | 0.5278 | 0.9379 | 0.0206 | 0.290 |
| 131 | 22.84 | 0.2865 | 0.4610 | 0.8159 | 0.0072 | 0.340 |
| 132 | 23.26 | 0.2126 | 0.3665 | 0.6590 | 0.0098 | 0.423 |
| 133 | 23.71 | 0.2232 | 0.3786 | 0.6778 | 0.0000 | 0.420 |
| 134 | 24.21 | 0.2792 | 0.4676 | 0.8350 | 0.0000 | 0.340 |
| 135 | 24.71 | 0.2930 | 0.4628 | 0.8098 | 0.0176 | 0.331 |

Over the whole mesh at 300 K, with the branches numbered by frequency and the means weighted by heat capacity:

| Branch | Mean THz | Heat capacity (kJ/(m³ K)) | Mean speed (km/s) | Mean width (THz) | Particle conductivity (mW/(m K)) |
| --- | --- | --- | --- | --- | --- |
| 1 | 0.68 | 20.2 | 0.673 | 0.0472 | 122.0 |
| 2 | 0.80 | 21.0 | 0.486 | 0.0432 | 80.9 |
| 3 | 0.98 | 21.0 | 0.717 | 0.0494 | 24.2 |
| 4 | 1.17 | 21.2 | 0.683 | 0.0495 | 15.9 |
| 5 | 1.34 | 21.2 | 0.451 | 0.0700 | 6.9 |
| 6 | 1.45 | 21.2 | 0.375 | 0.0678 | 4.8 |
| 7 | 1.56 | 21.2 | 0.340 | 0.0724 | 2.8 |
| 8 | 1.64 | 21.2 | 0.340 | 0.0741 | 2.3 |
| 9 | 1.72 | 21.1 | 0.235 | 0.0800 | 1.0 |
| 10 | 1.81 | 21.1 | 0.321 | 0.0742 | 2.2 |
| 11 | 1.88 | 21.1 | 0.333 | 0.0664 | 2.8 |
| 12 | 1.95 | 21.1 | 0.351 | 0.0731 | 2.4 |
| 13 | 2.05 | 21.1 | 0.483 | 0.0753 | 4.9 |
| 14 | 2.13 | 21.1 | 0.375 | 0.0828 | 3.3 |
| 15 | 2.23 | 21.1 | 0.888 | 0.0760 | 23.5 |
| 16 | 2.34 | 21.0 | 0.857 | 0.0666 | 23.6 |
| 17 | 2.45 | 21.0 | 0.763 | 0.0730 | 20.1 |
| 18 | 2.55 | 21.0 | 0.716 | 0.0800 | 12.3 |
| 19 | 2.66 | 21.0 | 0.662 | 0.0819 | 9.8 |
| 20 | 2.78 | 20.9 | 0.644 | 0.0925 | 7.7 |
| 21 | 2.88 | 20.9 | 0.633 | 0.0960 | 8.7 |
| 22 | 3.00 | 20.9 | 0.532 | 0.1020 | 4.7 |
| 23 | 3.11 | 20.8 | 0.612 | 0.1013 | 7.8 |
| 24 | 3.23 | 20.8 | 0.926 | 0.0974 | 29.6 |
| 25 | 3.36 | 20.8 | 0.718 | 0.0996 | 12.0 |
| 26 | 3.49 | 20.7 | 0.856 | 0.1007 | 17.6 |
| 27 | 3.63 | 20.7 | 1.856 | 0.0870 | 93.9 |
| 28 | 3.75 | 20.7 | 1.147 | 0.0944 | 34.1 |
| 29 | 3.85 | 20.6 | 1.002 | 0.1072 | 20.5 |
| 30 | 4.00 | 20.6 | 1.087 | 0.0947 | 23.1 |
| 31 | 4.13 | 20.5 | 1.075 | 0.0980 | 30.9 |
| 32 | 4.28 | 20.5 | 1.168 | 0.0966 | 31.8 |
| 33 | 4.41 | 20.4 | 0.894 | 0.0857 | 18.8 |
| 34 | 4.55 | 20.4 | 0.875 | 0.0831 | 27.0 |
| 35 | 4.68 | 20.3 | 1.155 | 0.0920 | 45.0 |
| 36 | 4.81 | 20.3 | 1.187 | 0.0806 | 45.8 |
| 37 | 4.93 | 20.2 | 1.370 | 0.0688 | 83.0 |
| 38 | 5.19 | 20.1 | 1.860 | 0.0844 | 60.8 |
| 39 | 5.63 | 19.9 | 2.886 | 0.0838 | 232.3 |
| 40 | 5.89 | 19.8 | 1.779 | 0.0991 | 73.8 |
| 41 | 6.10 | 19.7 | 0.954 | 0.1096 | 17.9 |
| 42 | 6.31 | 19.6 | 0.938 | 0.1050 | 22.8 |
| 43 | 6.61 | 19.4 | 2.192 | 0.0909 | 100.6 |
| 44 | 6.76 | 19.3 | 2.073 | 0.0903 | 108.4 |
| 45 | 6.90 | 19.2 | 0.694 | 0.1078 | 6.6 |
| 46 | 7.09 | 19.1 | 0.573 | 0.1138 | 3.8 |
| 47 | 7.28 | 19.0 | 0.596 | 0.1099 | 3.7 |
| 48 | 7.41 | 19.0 | 0.514 | 0.1184 | 2.9 |
| 49 | 7.53 | 18.9 | 0.690 | 0.1250 | 5.5 |
| 50 | 7.70 | 18.8 | 0.761 | 0.1206 | 11.0 |
| 51 | 7.87 | 18.7 | 0.685 | 0.1145 | 5.2 |
| 52 | 8.01 | 18.6 | 0.936 | 0.1169 | 14.8 |
| 53 | 8.15 | 18.5 | 0.453 | 0.1203 | 2.3 |
| 54 | 8.29 | 18.4 | 0.501 | 0.1242 | 3.2 |
| 55 | 8.43 | 18.3 | 0.473 | 0.1318 | 2.5 |
| 56 | 8.57 | 18.2 | 0.772 | 0.1033 | 6.6 |
| 57 | 8.75 | 18.1 | 0.492 | 0.1202 | 2.5 |
| 58 | 8.87 | 18.0 | 0.488 | 0.1155 | 2.6 |
| 59 | 9.05 | 17.9 | 0.383 | 0.1244 | 1.5 |
| 60 | 9.19 | 17.8 | 0.561 | 0.1393 | 2.8 |
| 61 | 9.32 | 17.7 | 0.509 | 0.1443 | 2.3 |
| 62 | 9.43 | 17.7 | 0.588 | 0.1369 | 3.1 |
| 63 | 9.62 | 17.5 | 0.753 | 0.1215 | 5.8 |
| 64 | 9.81 | 17.4 | 0.617 | 0.1305 | 4.6 |
| 65 | 9.97 | 17.3 | 0.816 | 0.1175 | 8.4 |
| 66 | 10.18 | 17.1 | 0.757 | 0.1209 | 7.2 |
| 67 | 10.36 | 17.0 | 0.668 | 0.1293 | 3.9 |
| 68 | 10.48 | 16.9 | 0.545 | 0.1376 | 3.2 |
| 69 | 10.71 | 16.8 | 0.807 | 0.1471 | 8.2 |
| 70 | 10.91 | 16.6 | 0.719 | 0.1365 | 5.0 |
| 71 | 11.08 | 16.5 | 0.521 | 0.1368 | 2.1 |
| 72 | 11.24 | 16.4 | 0.716 | 0.1393 | 5.9 |
| 73 | 11.44 | 16.2 | 0.406 | 0.1840 | 1.9 |
| 74 | 11.56 | 16.1 | 0.519 | 0.1770 | 2.1 |
| 75 | 11.74 | 16.0 | 0.388 | 0.1779 | 0.9 |
| 76 | 11.90 | 15.9 | 0.435 | 0.1879 | 1.5 |
| 77 | 12.08 | 15.7 | 0.530 | 0.1852 | 1.7 |
| 78 | 12.28 | 15.6 | 0.508 | 0.1804 | 1.6 |
| 79 | 12.54 | 15.4 | 0.692 | 0.1733 | 3.0 |
| 80 | 13.03 | 15.0 | 0.416 | 0.2756 | 0.6 |
| 81 | 13.16 | 14.9 | 0.339 | 0.3173 | 0.5 |
| 82 | 13.28 | 14.8 | 0.493 | 0.2707 | 1.0 |
| 83 | 13.42 | 14.7 | 0.446 | 0.2774 | 0.9 |
| 84 | 13.52 | 14.6 | 0.557 | 0.2418 | 1.4 |
| 85 | 13.64 | 14.5 | 0.667 | 0.2395 | 1.9 |
| 86 | 13.82 | 14.4 | 0.879 | 0.2288 | 3.1 |
| 87 | 14.09 | 14.2 | 0.484 | 0.2209 | 1.2 |
| 88 | 14.26 | 14.0 | 0.351 | 0.3023 | 0.4 |
| 89 | 14.40 | 13.9 | 0.412 | 0.3339 | 0.7 |
| 90 | 14.55 | 13.8 | 0.664 | 0.2614 | 1.7 |
| 91 | 14.69 | 13.7 | 0.373 | 0.2187 | 0.5 |
| 92 | 14.85 | 13.6 | 0.379 | 0.2183 | 0.6 |
| 93 | 15.00 | 13.5 | 0.434 | 0.2238 | 0.7 |
| 94 | 15.17 | 13.3 | 0.641 | 0.2291 | 1.6 |
| 95 | 15.31 | 13.2 | 0.496 | 0.2111 | 1.1 |
| 96 | 15.41 | 13.1 | 0.577 | 0.2083 | 1.4 |
| 97 | 15.52 | 13.0 | 0.477 | 0.2275 | 0.9 |
| 98 | 15.66 | 12.9 | 0.313 | 0.2694 | 0.4 |
| 99 | 15.75 | 12.9 | 0.322 | 0.2573 | 0.5 |
| 100 | 15.93 | 12.7 | 0.594 | 0.2427 | 1.4 |
| 101 | 16.10 | 12.6 | 0.710 | 0.2432 | 1.8 |
| 102 | 16.27 | 12.5 | 0.635 | 0.2752 | 1.4 |
| 103 | 16.41 | 12.3 | 0.661 | 0.2692 | 2.0 |
| 104 | 16.58 | 12.2 | 0.626 | 0.2435 | 1.7 |
| 105 | 16.78 | 12.1 | 0.754 | 0.2241 | 2.6 |
| 106 | 16.95 | 11.9 | 0.650 | 0.2096 | 1.6 |
| 107 | 17.12 | 11.8 | 0.568 | 0.2210 | 1.1 |
| 108 | 17.27 | 11.7 | 0.657 | 0.2187 | 1.6 |
| 109 | 17.39 | 11.6 | 0.599 | 0.2225 | 1.3 |
| 110 | 17.52 | 11.5 | 0.601 | 0.2104 | 1.3 |
| 111 | 17.63 | 11.4 | 0.661 | 0.2231 | 1.7 |
| 112 | 17.77 | 11.3 | 0.771 | 0.2523 | 2.0 |
| 113 | 17.95 | 11.2 | 0.667 | 0.2677 | 1.4 |
| 114 | 18.09 | 11.1 | 0.351 | 0.3305 | 0.3 |
| 115 | 18.18 | 11.0 | 0.302 | 0.3514 | 0.3 |
| 116 | 18.26 | 10.9 | 0.305 | 0.3311 | 0.3 |
| 117 | 18.43 | 10.8 | 0.325 | 0.3244 | 0.3 |
| 118 | 18.55 | 10.7 | 0.339 | 0.3122 | 0.3 |
| 119 | 18.64 | 10.6 | 0.339 | 0.3204 | 0.3 |
| 120 | 18.74 | 10.6 | 0.425 | 0.3265 | 0.5 |
| 121 | 18.83 | 10.5 | 0.373 | 0.2897 | 0.4 |
| 122 | 18.97 | 10.4 | 0.495 | 0.2690 | 0.7 |
| 123 | 19.14 | 10.3 | 0.672 | 0.2741 | 1.4 |
| 124 | 19.44 | 10.1 | 0.942 | 0.2914 | 2.1 |
| 125 | 19.68 | 9.9 | 0.756 | 0.2825 | 1.8 |
| 126 | 19.98 | 9.7 | 1.893 | 0.2684 | 11.3 |
| 127 | 21.62 | 8.5 | 0.647 | 0.3974 | 0.6 |
| 128 | 21.98 | 8.3 | 1.327 | 0.4327 | 2.3 |
| 129 | 22.41 | 8.0 | 1.297 | 0.4945 | 2.8 |
| 130 | 22.63 | 7.9 | 1.064 | 0.5047 | 2.2 |
| 131 | 22.92 | 7.7 | 0.449 | 0.4172 | 0.7 |
| 132 | 23.32 | 7.5 | 0.346 | 0.4606 | 0.1 |
| 133 | 23.85 | 7.1 | 0.419 | 0.4478 | 0.2 |
| 134 | 24.35 | 6.8 | 0.560 | 0.4547 | 0.4 |
| 135 | 24.78 | 6.6 | 1.092 | 0.4882 | 1.3 |

The heat capacity comes to 2.17 MJ/(m³ K), and the last column to 1.75 W/(m K). The mean mode moves at 0.72 km/s and has a width of 0.16 THz, against a mean spacing between branches of 25.59/135 = 0.19 THz. Weighted by the particle conductivity, the median speed is 3.20 km/s, the median lifetime 2.6 ps and the median mean free path 7.6 nm.

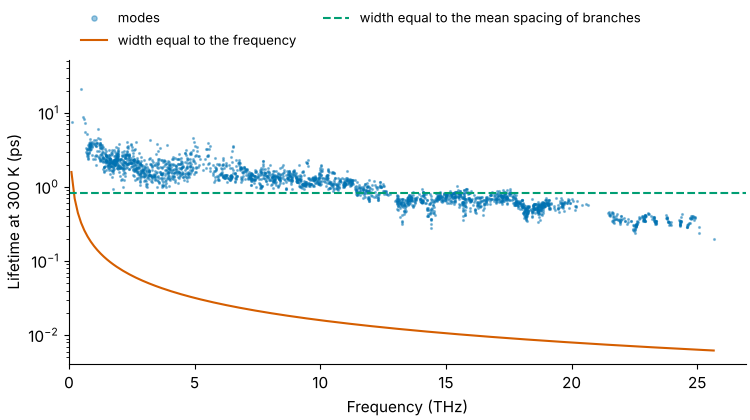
The lifetimes at 300 K of 2,500 modes of S7, picked at random from the mesh's distinct wave vectors. Modes below the dashed line overlap their neighbours, as do some above it where branches crowd. Below the solid line a mode would hardly oscillate, and none of those drawn lies there.

#### The conductivity

Conductivities are in W/(m K). x, y and z are the Cartesian axes in which the conventional cell's unit vectors are a = (1.000, 0.000, 0.000), b = (−0.302, 0.953, 0.000), c = (−0.030, −0.378, 0.926).

| T (K) | xx | yy | zz | yz | xz | xy | Mean as particles | Mean between branches | Mean in total | Width ÷ frequency, capped at 100%, mean by heat capacity |
| --- | --- | --- | --- | --- | --- | --- | --- | --- | --- | --- |
| 50 | 3.037 | 6.272 | 3.237 | 0.538 | 1.035 | −1.660 | 4.132 | 0.050 | 4.182 | 0.5% |
| 100 | 2.257 | 8.001 | 2.324 | 0.367 | 0.955 | −2.286 | 4.004 | 0.190 | 4.194 | 0.9% |
| 150 | 1.820 | 6.813 | 1.931 | 0.301 | 0.834 | −1.938 | 3.170 | 0.351 | 3.521 | 1.2% |
| 200 | 1.564 | 5.748 | 1.732 | 0.266 | 0.754 | −1.610 | 2.517 | 0.498 | 3.015 | 1.5% |
| 300 | 1.309 | 4.487 | 1.553 | 0.232 | 0.672 | −1.213 | 1.748 | 0.701 | 2.450 | 2.1% |
| 400 | 1.179 | 3.799 | 1.462 | 0.213 | 0.626 | −0.994 | 1.334 | 0.813 | 2.147 | 2.8% |
| 500 | 1.095 | 3.356 | 1.398 | 0.200 | 0.591 | −0.854 | 1.077 | 0.873 | 1.950 | 3.5% |
| 600 | 1.035 | 3.042 | 1.347 | 0.190 | 0.563 | −0.756 | 0.902 | 0.906 | 1.808 | 4.1% |
| 750 | 0.970 | 2.703 | 1.285 | 0.178 | 0.528 | −0.651 | 0.725 | 0.927 | 1.653 | 5.1% |
| 900 | 0.923 | 2.459 | 1.236 | 0.167 | 0.499 | −0.575 | 0.606 | 0.933 | 1.539 | 6.1% |

At 300 K the principal values are 0.444, 2.01 and 4.90, and the terms between branches give 29% of the mean. From 300 to 600 K the mean goes as T to the power −0.44, where particles with a classical heat capacity would give −1. The value at 50 K hangs on few modes, and is the least sure.

With the heat capacity C, the mean conductivity gives the diffusivity κ/C, which sets how fast a change of temperature spreads, and the effusivity √(κC), which sets how much heat a surface takes up.

| T (K) | κ (W/(m K)) | C (MJ/(m³ K)) | Diffusivity (mm²/s) | Effusivity (W √s/(m² K)) |
| --- | --- | --- | --- | --- |
| 100 | 4.19 | 0.950 | 4.42 | 2000 |
| 300 | 2.45 | 2.17 | 1.13 | 2310 |
| 600 | 1.81 | 2.65 | 0.682 | 2190 |

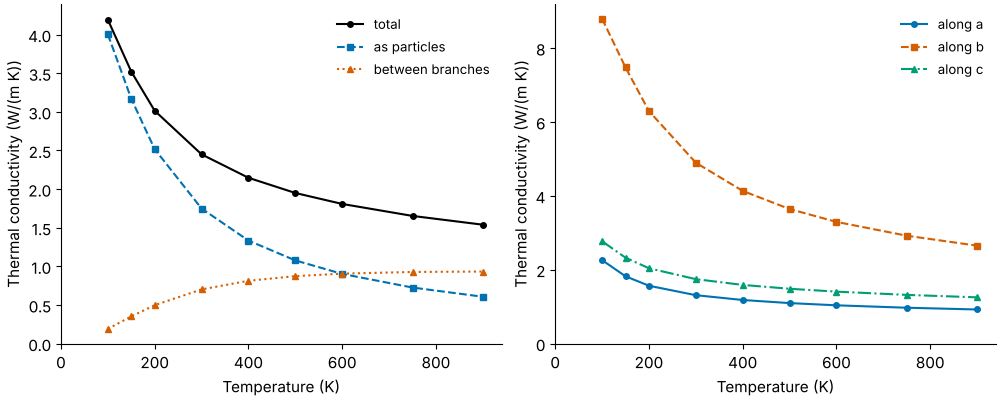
The lattice's thermal conductivity of S7, from the first run (on a mesh, with Lorentzian lines), as the mean over directions with its two parts (left), and in total along the conventional cell's axes (right).

#### Which phonons carry it

| Frequency (THz) | Particle conductivity at 300 K (mW/(m K)) |
| --- | --- |
| 0.00 to 1.28 | 245.6 |
| 1.28 to 2.57 | 106.1 |
| 2.57 to 3.85 | 187.4 |
| 3.85 to 5.13 | 397.4 |
| 5.13 to 6.42 | 398.0 |
| 6.42 to 7.70 | 213.7 |
| 7.70 to 8.98 | 49.4 |
| 8.98 to 10.26 | 35.8 |
| 10.26 to 11.55 | 30.3 |
| 11.55 to 12.83 | 10.2 |
| 12.83 to 14.11 | 9.8 |
| 14.11 to 15.40 | 8.9 |
| 15.40 to 16.68 | 10.6 |
| 16.68 to 17.96 | 13.9 |
| 17.96 to 19.25 | 5.3 |
| 19.25 to 20.53 | 13.6 |
| 20.53 to 21.81 | 2.3 |
| 21.81 to 23.09 | 7.8 |
| 23.09 to 24.38 | 0.6 |
| 24.38 to 25.66 | 1.6 |

| Mean free path up to (nm) | Share of the particle conductivity |
| --- | --- |
| 0.24 | 0.3% |
| 0.48 | 1.6% |
| 0.96 | 6.6% |
| 1.9 | 14.6% |
| 3.9 | 27.1% |
| 7.7 | 50.3% |
| 15 | 70.9% |
| 31 | 91.0% |
| 62 | 92.3% |

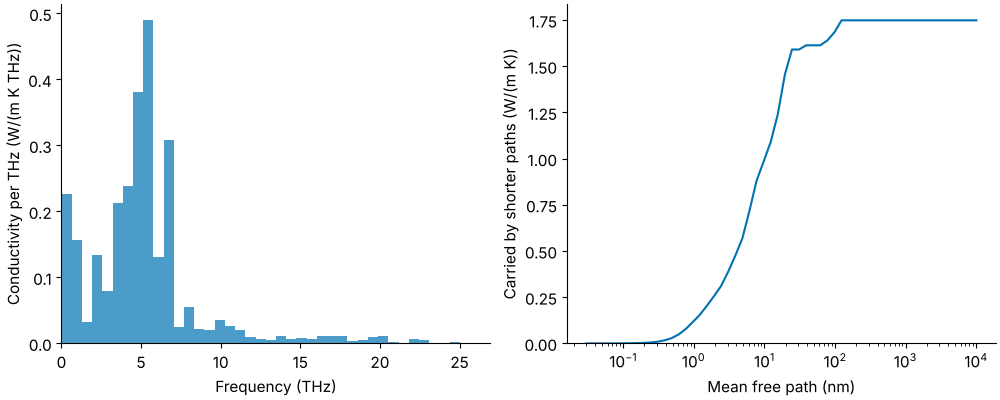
Which phonons of S7 carry the particle part of the conductivity at 300 K, by frequency (left) and accumulated over mean free path (right). Half of it comes from under 5.0 THz, and half from paths shorter than 7.6 nm.

Walls a distance L apart add a rate of about v/L to each mode. This is the mean conductivity with them, taking the terms between branches as unchanged, beside that of an isotopically pure crystal.

| T (K) | Large crystal | L = 10 nm | L = 30 nm | L = 100 nm | L = 1,000 nm | No isotopes |
| --- | --- | --- | --- | --- | --- | --- |
| 100 | 4.19 | 1.32 | 2.12 | 3.02 | 3.97 | 4.27 |
| 300 | 2.45 | 1.67 | 2.01 | 2.25 | 2.42 | 2.46 |
| 600 | 1.81 | 1.54 | 1.67 | 1.75 | 1.80 | 1.81 |

#### Convergence

At 300 K, as means over directions in W/(m K):

| Run | Wave vectors | Range of the constants (Å) | As particles | Between branches | Total |
| --- | --- | --- | --- | --- | --- |
| Main | 100 | 5.27 | 1.748 | 0.701 | 2.450 |
| Coarser mesh | 36 | 5.27 | 1.515 | 0.725 | 2.240 |
| Coarser mesh and shorter range | 36 | 4.33 | 1.477 | 0.727 | 2.204 |

The runs' differences give an error bar on the mean at 300 K. Where the finer mesh gives more, what a mesh misses is taken to go as its spacing.

| Source | Arithmetic | Change (W/(m K)) |
| --- | --- | --- |
| Mesh, carried on to an endless one | (2.450 − 2.240)/(∛(100/36) − 1) | 0.518 |
| Range of the constants | 2.204 − 2.240 | −0.036 |

The root of the sum of their squares is 0.519 W/(m K).

A finite mesh misses the longest sound waves, and relaxation times treat collisions that keep the crystal momentum as if they resisted the flow. Both tend to make the value too low, and leaving out four-phonon scattering and defects makes it too high.

### The polymorph's values

At 300 K the mean is 2.4 ± 0.5 W/(m K). That bar is the mean's alone, and covers the mesh and the range of the third-order constants, but those constants weren't tested against DFT for S7. It doesn't cover the harmonic supercell's size, four-phonon scattering, the shift of frequencies with temperature or defects, which may matter more.

At 300 K S7 conducts 1.31, 4.90 and 1.74 W/(m K) along its conventional axes a, b and c. Half of its particle part comes from mean free paths under 7.6 nm, and grains of 30 nm would bring the mean down to 2.01 W/(m K).

With the force constants interpolated between the supercell's own wave vectors, S7 has imaginary modes down to 0.33i THz, which are left out of any sum that meets them. At q = (1/4, 0, −1/4) in the conventional cell's reciprocal axes, interpolation gives 0.33i THz, and a supercell that holds that wave vector gives 0.39 THz. So that mode is an artefact of the interpolation. False softness tends to overstate the atoms' thermal motion, and makes other values that hang on the lowest modes less sure. For Ag in S7 44% of the rms force isn't harmonic at 300 K, so that element's motion is rough from there. No separate long-range electric term is added to the phonons, so the splitting of longitudinal from transverse optical modes is missing at Γ and rough near it. The values are for a perfect crystal, and assume that the phase survives at each temperature.

The mesh misses the longest sound waves, which its part of the bar doesn't cover. In other structures that left the conductivity too low as a rule, most of all when cold.



## Inelastic neutron scattering of polymorph S7

The phonons here are calculated in the learned interatomic potential that was used for the structure search.

A neutron that creates a phonon loses that phonon's energy, so the scattering at each momentum transfer Q maps the spectrum. For one mode of angular frequency ω and eigenvector e, the strength is |Σ b·exp(−Q·U·Q/2)·(Q·e)/√m|²·(n + 1)·ħ/(2ω). Σ runs over the primitive cell's N atoms, b is the natural element's coherent scattering length in pymatgen's table, U the atom's mean square displacement, m its mass and n the mode's occupation. The dynamical matrix is taken at Q with the atoms' positions in its phases, so e already holds the phase factor through which the atoms interfere. S(Q, E) is the sum of the strengths in an energy bin, averaged over the directions of Q, and divided by N and by the bin's width. Modes under 0.1 THz are left out.

### Polymorph S7

The phonons are the learned potential's, from a supercell of 2610 atoms. In each of 40 shells of Q, 0.25 1/Å thick, 100 vectors were drawn at random. The table gives S(Q, E) in thousandths of fm² per meV and atom, averaged over ranges of Q in 1/Å. Empty rows are skipped. Below the optical modes the scattering comes from few of the vectors, and is the least sure. Warming fills the low modes, but its thermal factor also weakens every one-phonon line, so the warm spectrum can lie under the cold one at high energies.

| Energy (meV) | 20 K, Q 0 to 2 | 20 K, Q 2 to 4 | 20 K, Q 4 to 6 | 20 K, Q 6 to 8 | 20 K, Q 8 to 10 | 300 K, Q 2 to 10 |
| --- | --- | --- | --- | --- | --- | --- |
| 0.0 to 2.6 | 0.8 | 15.9 | 28.7 | 17.0 | 41.1 | 197.1 |
| 2.6 to 5.2 | 3.0 | 31.5 | 76.7 | 140.2 | 203.5 | 336.6 |
| 5.2 to 7.9 | 3.1 | 30.1 | 70.4 | 127.7 | 199.8 | 233.2 |
| 7.9 to 10.5 | 2.4 | 22.0 | 54.8 | 99.9 | 150.4 | 150.5 |
| 10.5 to 13.1 | 1.6 | 16.3 | 41.2 | 79.0 | 119.0 | 109.8 |
| 13.1 to 15.7 | 1.1 | 12.7 | 29.2 | 60.0 | 85.9 | 75.2 |
| 15.7 to 18.3 | 0.9 | 10.1 | 22.3 | 48.8 | 66.4 | 56.1 |
| 18.3 to 21.0 | 0.6 | 8.4 | 18.1 | 40.9 | 53.3 | 42.5 |
| 21.0 to 23.6 | 0.3 | 3.6 | 8.2 | 17.7 | 22.9 | 17.4 |
| 23.6 to 26.2 | 0.6 | 6.5 | 16.1 | 32.1 | 42.7 | 29.5 |
| 26.2 to 28.8 | 0.6 | 6.9 | 17.4 | 32.7 | 46.6 | 29.6 |
| 28.8 to 31.4 | 0.7 | 13.2 | 31.5 | 57.1 | 81.5 | 49.7 |
| 31.4 to 34.1 | 0.7 | 11.5 | 28.9 | 50.2 | 79.4 | 44.6 |
| 34.1 to 36.7 | 0.8 | 10.4 | 25.4 | 47.7 | 71.4 | 39.2 |
| 36.7 to 39.3 | 1.1 | 10.2 | 26.0 | 50.1 | 71.8 | 38.6 |
| 39.3 to 41.9 | 0.8 | 6.5 | 17.1 | 32.9 | 46.4 | 24.8 |
| 41.9 to 44.5 | 0.8 | 6.3 | 16.8 | 31.0 | 44.5 | 22.8 |
| 44.5 to 47.2 | 1.0 | 6.6 | 17.0 | 30.9 | 45.8 | 22.5 |
| 47.2 to 49.8 | 1.5 | 7.7 | 20.1 | 37.0 | 54.0 | 26.2 |
| 49.8 to 52.4 | 1.0 | 4.6 | 12.2 | 21.7 | 32.6 | 15.7 |
| 52.4 to 55.0 | 0.7 | 5.0 | 11.8 | 20.7 | 34.1 | 15.9 |
| 55.0 to 57.6 | 1.0 | 7.0 | 18.6 | 31.8 | 51.2 | 24.0 |
| 57.6 to 60.3 | 0.9 | 6.5 | 17.1 | 29.5 | 44.9 | 21.3 |
| 60.3 to 62.9 | 0.6 | 6.6 | 18.1 | 31.9 | 46.1 | 22.3 |
| 62.9 to 65.5 | 0.9 | 8.4 | 22.2 | 38.5 | 56.9 | 27.0 |
| 65.5 to 68.1 | 0.6 | 5.5 | 14.8 | 24.8 | 38.2 | 17.8 |
| 68.1 to 70.7 | 0.7 | 5.5 | 13.9 | 25.2 | 37.7 | 17.5 |
| 70.7 to 73.4 | 1.3 | 6.8 | 17.7 | 30.7 | 46.7 | 21.4 |
| 73.4 to 76.0 | 1.4 | 6.2 | 17.5 | 30.3 | 46.1 | 20.6 |
| 76.0 to 78.6 | 1.6 | 6.6 | 19.2 | 33.7 | 51.0 | 22.6 |
| 78.6 to 81.2 | 0.6 | 2.8 | 8.0 | 13.9 | 21.7 | 9.5 |
| 81.2 to 83.8 | 0.4 | 1.9 | 4.5 | 9.0 | 13.1 | 5.8 |
| 83.8 to 86.5 | 0.0 | 0.2 | 0.4 | 1.2 | 1.1 | 0.6 |
| 86.5 to 89.1 | 0.1 | 0.4 | 0.8 | 1.2 | 2.1 | 0.9 |
| 89.1 to 91.7 | 0.5 | 2.0 | 5.3 | 9.7 | 15.6 | 6.8 |
| 91.7 to 94.3 | 0.5 | 2.1 | 5.5 | 10.1 | 15.5 | 6.8 |
| 94.3 to 96.9 | 0.7 | 2.5 | 6.5 | 11.6 | 18.9 | 8.1 |
| 96.9 to 99.6 | 0.3 | 1.0 | 2.9 | 5.4 | 8.2 | 3.5 |
| 99.6 to 102.2 | 0.3 | 1.5 | 4.0 | 7.0 | 12.4 | 5.0 |
| 102.2 to 104.8 | 0.1 | 0.6 | 1.5 | 2.7 | 4.8 | 1.9 |
| 104.8 to 107.4 | 0.0 | 0.0 | 0.1 | 0.1 | 0.3 | 0.1 |

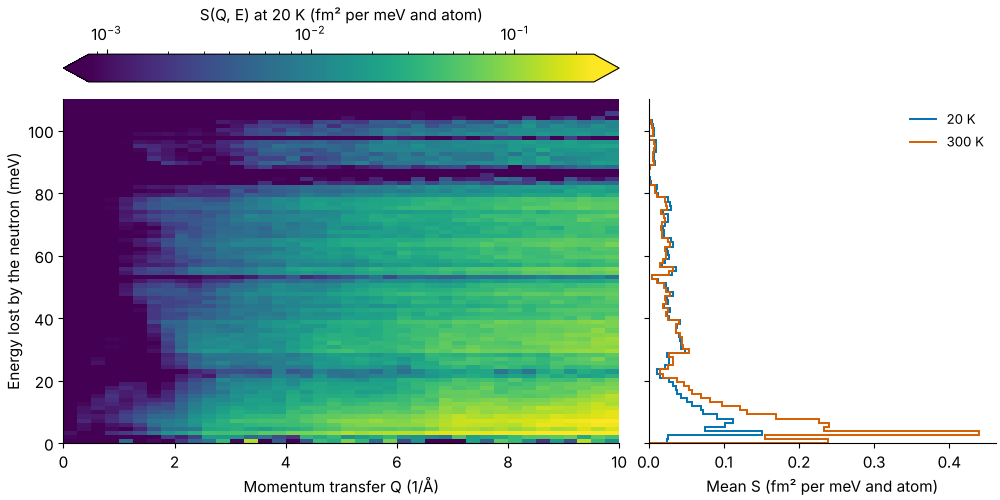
The coherent one-phonon scattering by a powder of S7 at 20 K (left, on a logarithmic scale), and its mean over Q from 2 to 10 1/Å at two temperatures (right). The speckle comes from sampling 100 vectors in each shell of Q.

These are the peaks of the mean spectrum at 20 K. A peak is a bin, 1.31 meV wide, that stands over three combined standard errors above the dip between it and any higher one. The search starts after the first bin that lies wholly above 0.1 THz, and at most the ten highest are listed.

| Energy (meV) | THz | S (fm² per meV and atom) | Standard error of S over ten batches of directions |
| --- | --- | --- | --- |
| 3.3 | 0.79 | 0.1512 | ±0.0032 |
| 7.2 | 1.74 | 0.1118 | ±0.0014 |
| 26.9 | 6.49 | 0.0277 | ±0.0008 |
| 29.5 | 7.13 | 0.0490 | ±0.0007 |
| 38.6 | 9.34 | 0.0417 | ±0.0005 |
| 42.6 | 10.29 | 0.0281 | ±0.0006 |
| 47.8 | 11.56 | 0.0329 | ±0.0005 |
| 55.7 | 13.46 | 0.0363 | ±0.0007 |
| 63.5 | 15.36 | 0.0331 | ±0.0005 |
| 75.3 | 18.21 | 0.0303 | ±0.0006 |

### Limits

As a test, six supercells were drawn from the harmonic phonons' own distribution of displacements, with zero-point motion. This is the rms force that the harmonic constants miss in them, as a share of the whole, at the first of 100, 300 and 600 K where it passes 40%. The test's supercell is smaller than the phonons', and has harmonic constants of its own. A large share need not shift an element's mean frequency much.

| T (K) | All atoms of S7 | Li | O | Rb | Ag | Sb | Tl |
| --- | --- | --- | --- | --- | --- | --- | --- |
| 300 | 21% | 28% | 20% | 27% | 44% | 20% | 41% |

The bars cover the sampling alone. Incoherent scattering, absorption, scattering by several phonons and the modes' widths are left out, as is which Q and E an instrument can reach. With the force constants interpolated between the supercell's own wave vectors, S7 has imaginary modes down to 0.33i THz, which are left out of any sum that meets them. At q = (1/4, 0, −1/4) in the conventional cell's reciprocal axes, interpolation gives 0.33i THz, and a supercell that holds that wave vector gives 0.39 THz. So that mode is an artefact of the interpolation. False softness tends to overstate the atoms' thermal motion, and makes other values that hang on the lowest modes less sure. For Ag in S7 44% of the rms force isn't harmonic at 300 K, so that element's motion is rough from there. No separate long-range electric term is added to the phonons, so the splitting of longitudinal from transverse optical modes is missing at Γ and rough near it.

## Powder patterns and thermal motion of polymorph S7

DFT here is VASP in r²SCAN+rVV10.

The phonons here are calculated in the learned interatomic potential that was used for the structure search.

A powder pattern is how a laboratory would recognise the phase. The lines' places follow from the cell by Bragg's law, λ = 2d sin θ, and their strengths from the structure factor F = Σ f·exp(−2π² g·U·g)·exp(2πi g·r), summed over the atoms. Here g is the reciprocal vector of length 1/d, r an atom's place, U its tensor of mean square displacements, and f its scattering strength. For X-rays f starts at the atomic number and falls with sin θ/λ, and for neutrons it's a fixed length, which doesn't grow with the atomic number. Both come from standard tables for neutral, natural atoms. The wavelength is set to λ = 1.5406 Å (copper Kα₁) throughout.

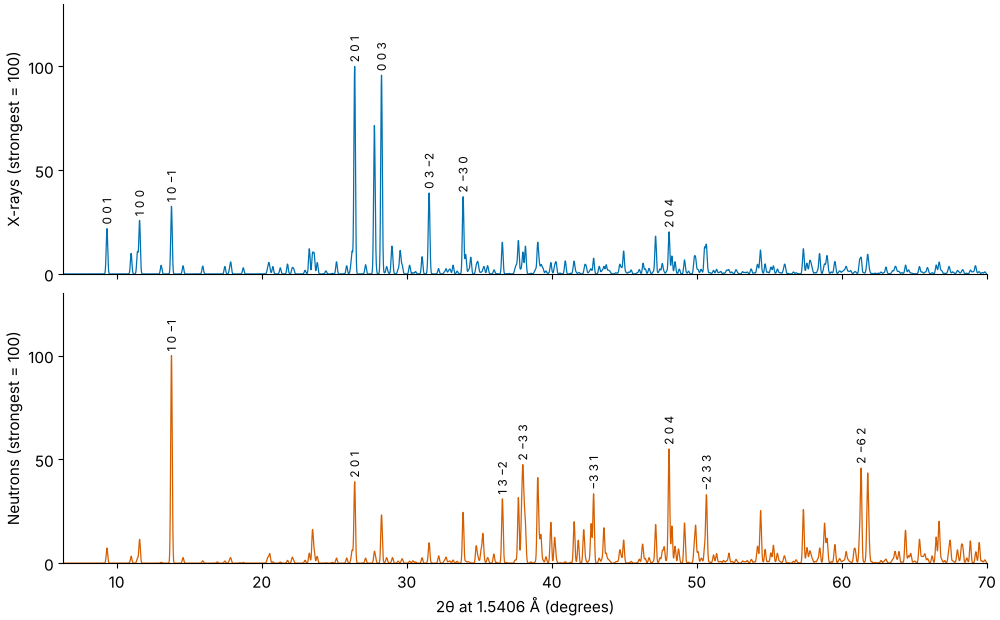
The calculated powder pattern of S7, for X-rays (top) and neutrons (bottom). Lines are given a full width of 0.12°, and some strong peaks are labelled, in the conventional cell of S7, by the reflection that adds the most at their top.

### Polymorph S7

DFT's static cell, in P1, has a = 8.046, b = 9.069 and c = 10.197 Å, with α = 110.6°, β = 91.4° and γ = 107.6°. The thermal strain comes from the learned potential's phonons in twelve strained cells. To first order it is the elastic compliance times Σ E·γ/V, where E is a mode's energy with its zero-point part, γ its Grüneisen tensor and V the volume. At 300 K that gives 0.57%, 0.33% and 0.25% along a, b and c. The cell then has a = 8.092, b = 9.098 and c = 10.222 Å, with α = 110.6°, β = 91.4° and γ = 107.6°, which is 1.2% larger in volume. The fractional coordinates are left as DFT's.

#### Thermal motion

An atom of mass m has U = Σ E·e·e*/(m·ω²), averaged over the mesh's wave vectors and summed over the branches, where E is a mode's energy with its zero-point part and e the atom's part of its eigenvector. These come from the learned potential's harmonic phonons, on a mesh of 8×8×6. A finite mesh misses a little of the longest waves' motion. At 300 K the distinct sites have the following, in Å², with B = 8π²U for the mean.

| Element and Wyckoff letter | x | y | z | Least U | Middle | Greatest | Mean U | B |
| --- | --- | --- | --- | --- | --- | --- | --- | --- |
| Li a | 0.9922 | 0.0749 | 0.2596 | 0.0093 | 0.0108 | 0.0159 | 0.0120 | 0.95 |
| Li a | 0.3793 | 0.9846 | 0.6322 | 0.0092 | 0.0112 | 0.0160 | 0.0121 | 0.96 |
| O a | 0.1662 | 0.1843 | 0.4387 | 0.0056 | 0.0064 | 0.0076 | 0.0065 | 0.52 |
| O a | 0.7735 | 0.7217 | 0.5599 | 0.0056 | 0.0064 | 0.0095 | 0.0072 | 0.57 |
| O a | 0.1044 | 0.9125 | 0.2100 | 0.0039 | 0.0073 | 0.0133 | 0.0082 | 0.65 |
| O a | 0.6008 | 0.4278 | 0.7775 | 0.0056 | 0.0069 | 0.0093 | 0.0073 | 0.57 |
| O a | 0.1765 | 0.9921 | 0.9583 | 0.0056 | 0.0067 | 0.0103 | 0.0075 | 0.60 |
| O a | 0.4596 | 0.1367 | 0.5484 | 0.0040 | 0.0079 | 0.0178 | 0.0099 | 0.78 |
| O a | 0.8567 | 0.6051 | 0.0381 | 0.0055 | 0.0066 | 0.0080 | 0.0067 | 0.53 |
| O a | 0.4320 | 0.1909 | 0.2851 | 0.0055 | 0.0075 | 0.0109 | 0.0080 | 0.63 |
| O a | 0.9280 | 0.3610 | 0.7933 | 0.0041 | 0.0083 | 0.0107 | 0.0077 | 0.61 |
| O a | 0.1789 | 0.8565 | 0.4558 | 0.0060 | 0.0066 | 0.0080 | 0.0068 | 0.54 |
| O a | 0.7817 | 0.3984 | 0.5628 | 0.0056 | 0.0064 | 0.0115 | 0.0078 | 0.62 |
| O a | 0.1025 | 0.5727 | 0.2059 | 0.0039 | 0.0090 | 0.0156 | 0.0095 | 0.75 |
| O a | 0.5923 | 0.0937 | 0.7705 | 0.0054 | 0.0064 | 0.0086 | 0.0068 | 0.54 |
| O a | 0.1796 | 0.6706 | 0.9733 | 0.0054 | 0.0065 | 0.0079 | 0.0066 | 0.52 |
| O a | 0.4586 | 0.8037 | 0.5446 | 0.0040 | 0.0077 | 0.0166 | 0.0094 | 0.74 |
| O a | 0.8602 | 0.2698 | 0.0324 | 0.0055 | 0.0069 | 0.0081 | 0.0068 | 0.54 |
| O a | 0.4269 | 0.8588 | 0.2844 | 0.0053 | 0.0076 | 0.0104 | 0.0078 | 0.62 |
| O a | 0.9257 | 0.0253 | 0.7896 | 0.0042 | 0.0082 | 0.0111 | 0.0078 | 0.62 |
| O a | 0.1727 | 0.5150 | 0.4362 | 0.0055 | 0.0062 | 0.0078 | 0.0065 | 0.51 |
| O a | 0.7816 | 0.0594 | 0.5597 | 0.0054 | 0.0067 | 0.0105 | 0.0075 | 0.59 |
| O a | 0.1156 | 0.2435 | 0.2019 | 0.0038 | 0.0072 | 0.0165 | 0.0092 | 0.73 |
| O a | 0.5988 | 0.7667 | 0.7781 | 0.0055 | 0.0065 | 0.0092 | 0.0071 | 0.56 |
| O a | 0.1784 | 0.3288 | 0.9554 | 0.0055 | 0.0064 | 0.0108 | 0.0076 | 0.60 |
| O a | 0.4559 | 0.4700 | 0.5486 | 0.0039 | 0.0095 | 0.0155 | 0.0097 | 0.76 |
| O a | 0.8671 | 0.9525 | 0.0534 | 0.0054 | 0.0063 | 0.0083 | 0.0067 | 0.53 |
| O a | 0.4364 | 0.5292 | 0.2842 | 0.0056 | 0.0075 | 0.0105 | 0.0079 | 0.62 |
| O a | 0.9186 | 0.6972 | 0.7974 | 0.0042 | 0.0087 | 0.0110 | 0.0080 | 0.63 |
| Rb a | 0.5212 | 0.3475 | 0.0117 | 0.0107 | 0.0126 | 0.0232 | 0.0155 | 1.22 |
| Rb a | 0.7769 | 0.7747 | 0.3098 | 0.0092 | 0.0155 | 0.0381 | 0.0209 | 1.65 |
| Rb a | 0.5108 | 0.9446 | 0.0350 | 0.0111 | 0.0136 | 0.0274 | 0.0174 | 1.37 |
| Ag a | 0.1157 | 0.2204 | 0.6698 | 0.0085 | 0.0231 | 0.0365 | 0.0227 | 1.79 |
| Ag a | 0.0784 | 0.8398 | 0.6638 | 0.0072 | 0.0182 | 0.0245 | 0.0166 | 1.31 |
| Sb a | 0.0136 | 0.7999 | 0.0018 | 0.0033 | 0.0037 | 0.0066 | 0.0045 | 0.36 |
| Sb a | 0.3048 | 0.0246 | 0.3666 | 0.0033 | 0.0037 | 0.0072 | 0.0047 | 0.37 |
| Sb a | 0.6973 | 0.2498 | 0.6674 | 0.0032 | 0.0037 | 0.0079 | 0.0049 | 0.39 |
| Sb a | 0.0196 | 0.4698 | 0.0001 | 0.0032 | 0.0037 | 0.0064 | 0.0044 | 0.35 |
| Sb a | 0.3012 | 0.6865 | 0.3590 | 0.0032 | 0.0039 | 0.0076 | 0.0049 | 0.39 |
| Sb a | 0.6899 | 0.9115 | 0.6690 | 0.0033 | 0.0037 | 0.0075 | 0.0048 | 0.38 |
| Sb a | 0.0223 | 0.1356 | 0.9951 | 0.0033 | 0.0036 | 0.0072 | 0.0047 | 0.37 |
| Sb a | 0.3131 | 0.3594 | 0.3630 | 0.0031 | 0.0038 | 0.0072 | 0.0047 | 0.37 |
| Sb a | 0.6841 | 0.5770 | 0.6735 | 0.0032 | 0.0038 | 0.0073 | 0.0048 | 0.38 |
| Tl a | 0.8503 | 0.4052 | 0.3172 | 0.0104 | 0.0149 | 0.0375 | 0.0209 | 1.65 |
| Tl a | 0.2313 | 0.5897 | 0.7020 | 0.0086 | 0.0191 | 0.0484 | 0.0253 | 2.00 |

| T (K) | Mean U of Li | Mean U of O | Mean U of Rb | Mean U of Ag | Mean U of Sb | Mean U of Tl |
| --- | --- | --- | --- | --- | --- | --- |
| 0 | 0.0060 | 0.0030 | 0.0026 | 0.0024 | 0.0009 | 0.0019 |
| 100 | 0.0071 | 0.0040 | 0.0064 | 0.0069 | 0.0018 | 0.0079 |
| 200 | 0.0093 | 0.0057 | 0.0121 | 0.0132 | 0.0032 | 0.0155 |
| 300 | 0.0121 | 0.0077 | 0.0179 | 0.0197 | 0.0047 | 0.0231 |
| 400 | 0.0151 | 0.0099 | 0.0238 | 0.0261 | 0.0063 | 0.0308 |
| 600 | 0.0215 | 0.0143 | 0.0356 | 0.0391 | 0.0093 | 0.0462 |
| 900 | 0.0315 | 0.0211 | 0.0534 | 0.0586 | 0.0139 | 0.0692 |

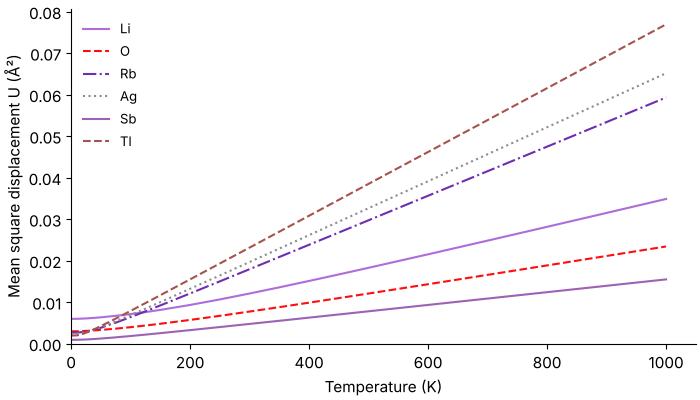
The harmonic mean square displacement along one direction in S7, averaged over directions and over each element's atoms. What remains at 0 K is zero-point motion.

#### The strongest X-ray line, worked through

For 2 0 1, d = 3.3714 Å, so 2θ = 26.42° and sin θ/λ = 0.1483 per Å. Each element's sum is over its atoms in the calculated cell of 45, and holds their phases and thermal factors.

| Element | f (electrons) | Sum, real part | Imaginary part |
| --- | --- | --- | --- |
| Li | 1.91 | −0.724 | 1.603 |
| O | 6.50 | −0.807 | 0.479 |
| Rb | 31.74 | 2.462 | −0.054 |
| Ag | 41.26 | 1.200 | −1.441 |
| Sb | 44.16 | 8.655 | 1.148 |
| Tl | 73.04 | 1.467 | 0.939 |

Adding f times each sum gives |F| = 613.8 electrons. The line's strength is |F|² times the number of equivalent reflections, 2, times the Lorentz and polarisation factor (1 + cos²2θ)/(sin²θ·cos θ) = 35.5. Neutrons have the same form without the factor 1 + cos²2θ.

#### Lines

From 2θ = 3.1° to 70°, 256 distinct reflections reach 1% of the strongest for X-rays or for neutrons. These are the 150 strongest. Reflections that overlap are listed apart.

| h k l | d (Å) | 2θ (°) | Equivalents | X-ray F (electrons) | X-ray strength (strongest = 100) | Neutron F (fm) | Neutron strength (strongest = 100) |
| --- | --- | --- | --- | --- | --- | --- | --- |
| 0 0 1 | 9.4649 | 9.34 | 2 | 99.2 | 22.0 | 13.0 | 7.3 |
| 0 1 0 | 8.0340 | 11.00 | 2 | 78.8 | 10.0 | 10.3 | 3.3 |
| 0 1 −1 | 7.7290 | 11.44 | 2 | 83.8 | 10.4 | 8.9 | 2.3 |
| 1 0 0 | 7.6312 | 11.59 | 2 | 133.6 | 25.8 | 20.2 | 11.4 |
| 1 −1 0 | 6.7668 | 13.07 | 2 | 60.5 | 4.1 | 4.3 | 0.4 |
| 1 0 −1 | 6.4189 | 13.78 | 2 | 179.6 | 32.8 | 71.0 | 100.0 |
| 1 −1 1 | 6.0690 | 14.58 | 2 | 66.1 | 4.0 | 12.3 | 2.7 |
| 1 0 1 | 5.5557 | 15.94 | 2 | 71.0 | 3.8 | 8.6 | 1.1 |
| −1 1 1 | 5.0732 | 17.47 | 2 | 76.0 | 3.6 | 9.0 | 1.0 |
| 1 1 −1 | 4.9584 | 17.87 | 2 | 93.7 | 5.3 | 13.5 | 2.2 |
| 0 0 2 | 4.7324 | 18.74 | 2 | 74.1 | 3.0 | 5.5 | 0.3 |
| 0 2 −1 | 4.3313 | 20.49 | 2 | 97.8 | 4.3 | 12.4 | 1.4 |
| 1 0 −2 | 4.3156 | 20.56 | 2 | 71.3 | 2.3 | 21.2 | 4.1 |
| 1 −1 2 | 4.2723 | 20.77 | 2 | 90.5 | 3.6 | 8.7 | 0.7 |
| 1 −2 0 | 4.1706 | 21.29 | 2 | 84.6 | 3.0 | 8.3 | 0.6 |
| 1 1 −2 | 4.0763 | 21.79 | 2 | 109.9 | 4.8 | 12.8 | 1.3 |
| 1 1 1 | 3.8171 | 23.28 | 2 | 153.1 | 8.1 | 22.2 | 3.5 |
| 2 0 0 | 3.8156 | 23.29 | 2 | 109.8 | 4.2 | 13.7 | 1.3 |
| 1 0 2 | 3.7810 | 23.51 | 2 | 167.8 | 9.5 | 47.4 | 15.7 |
| 1 −2 2 | 3.7633 | 23.62 | 2 | 166.3 | 9.3 | 28.0 | 5.4 |
| 2 −1 1 | 3.7293 | 23.84 | 2 | 120.1 | 4.8 | 16.1 | 1.8 |
| 0 1 2 | 3.5361 | 25.16 | 2 | 142.0 | 5.9 | 20.0 | 2.5 |
| −1 2 1 | 3.4417 | 25.87 | 2 | 119.8 | 4.0 | 20.7 | 2.5 |
| 2 −2 1 | 3.3939 | 26.24 | 2 | 193.6 | 10.1 | 32.0 | 5.8 |
| 2 0 1 | 3.3714 | 26.42 | 2 | 613.8 | 100.0 | 82.5 | 38.0 |
| 0 2 1 | 3.2797 | 27.17 | 2 | 133.8 | 4.5 | 21.5 | 2.4 |
| 2 0 −2 | 3.2095 | 27.77 | 2 | 545.1 | 70.9 | 32.2 | 5.3 |
| 1 2 −2 | 3.2000 | 27.86 | 2 | 135.9 | 4.4 | 18.5 | 1.7 |
| 0 0 3 | 3.1550 | 28.26 | 2 | 633.5 | 92.3 | 66.5 | 21.7 |
| 1 2 0 | 3.1498 | 28.31 | 2 | 167.8 | 6.5 | 22.1 | 2.4 |
| 0 2 −3 | 3.1168 | 28.62 | 2 | 124.2 | 3.5 | 23.4 | 2.6 |
| 1 0 −3 | 3.0796 | 28.97 | 2 | 210.4 | 9.7 | 7.4 | 0.3 |
| 2 1 0 | 3.0739 | 29.03 | 2 | 161.9 | 5.7 | 23.4 | 2.5 |
| 1 −3 1 | 3.0205 | 29.55 | 2 | 227.6 | 10.8 | 3.9 | 0.1 |
| 2 1 −2 | 2.9566 | 30.20 | 2 | 146.1 | 4.3 | 14.8 | 1.0 |
| 0 3 −1 | 2.8765 | 31.07 | 2 | 211.2 | 8.4 | 25.2 | 2.6 |
| 1 −3 0 | 2.8383 | 31.49 | 2 | 199.8 | 7.3 | 19.8 | 1.6 |
| 0 3 −2 | 2.8330 | 31.55 | 2 | 441.5 | 35.4 | 47.5 | 9.0 |
| −1 2 2 | 2.7351 | 32.72 | 2 | 122.7 | 2.5 | 27.6 | 2.8 |
| 3 −1 0 | 2.6962 | 33.20 | 2 | 161.8 | 4.3 | 20.4 | 1.5 |
| 2 −3 0 | 2.6429 | 33.89 | 2 | 490.9 | 37.5 | 83.8 | 24.5 |
| 2 −3 2 | 2.6299 | 34.06 | 2 | 215.2 | 7.1 | 10.2 | 0.4 |
| 1 −3 3 | 2.6034 | 34.42 | 2 | 231.7 | 8.1 | 7.1 | 0.2 |
| 0 3 −3 | 2.5763 | 34.79 | 2 | 148.5 | 3.2 | 48.5 | 7.8 |
| 3 −2 0 | 2.5686 | 34.90 | 2 | 182.1 | 4.8 | 28.6 | 2.7 |
| 3 0 −1 | 2.5523 | 35.13 | 2 | 73.8 | 0.8 | 42.4 | 5.9 |
| 3 0 0 | 2.5437 | 35.25 | 2 | 96.7 | 1.3 | 64.3 | 13.4 |
| 2 2 −1 | 2.5224 | 35.56 | 2 | 144.2 | 2.9 | 23.0 | 1.7 |
| −1 3 1 | 2.4924 | 36.01 | 2 | 68.4 | 0.6 | 33.8 | 3.6 |
| 1 3 −2 | 2.4536 | 36.60 | 2 | 329.4 | 14.3 | 92.3 | 25.8 |
| 1 3 −1 | 2.4512 | 36.63 | 2 | 26.0 | 0.1 | 44.2 | 5.9 |
| 3 0 −2 | 2.3918 | 37.58 | 2 | 166.1 | 3.4 | 16.2 | 0.8 |
| −2 3 1 | 2.3840 | 37.70 | 2 | 360.3 | 16.0 | 104.8 | 31.5 |
| 3 0 1 | 2.3709 | 37.92 | 2 | 93.7 | 1.1 | 80.4 | 18.3 |
| 0 0 4 | 2.3662 | 38.00 | 2 | 59.1 | 0.4 | 77.0 | 16.8 |
| 2 −3 3 | 2.3651 | 38.02 | 2 | 287.0 | 10.0 | 90.5 | 23.1 |
| 1 0 −4 | 2.3602 | 38.10 | 2 | 15.1 | 0.0 | 83.6 | 19.7 |
| 0 3 1 | 2.3547 | 38.19 | 2 | 334.3 | 13.4 | 74.8 | 15.7 |
| 1 3 −3 | 2.3056 | 39.04 | 2 | 359.6 | 14.8 | 121.8 | 40.0 |
| 1 3 0 | 2.2997 | 39.14 | 2 | 200.6 | 4.6 | 59.3 | 9.4 |
| 3 −3 1 | 2.2932 | 39.26 | 2 | 135.3 | 2.1 | 67.4 | 12.1 |
| 3 −3 0 | 2.2556 | 39.94 | 2 | 223.0 | 5.4 | 87.1 | 19.6 |
| 0 3 −4 | 2.2414 | 40.20 | 2 | 181.1 | 3.5 | 68.7 | 12.1 |
| 1 −3 4 | 2.2361 | 40.30 | 2 | 224.4 | 5.4 | 27.6 | 1.9 |
| 3 −3 2 | 2.2028 | 40.94 | 2 | 247.8 | 6.3 | 16.3 | 0.7 |
| 1 0 4 | 2.1717 | 41.55 | 2 | 217.9 | 4.7 | 89.4 | 19.2 |
| 2 0 −4 | 2.1578 | 41.83 | 2 | 56.2 | 0.3 | 67.8 | 11.0 |
| 3 0 −3 | 2.1396 | 42.20 | 2 | 12.1 | 0.0 | 79.9 | 15.0 |
| 2 −2 4 | 2.1362 | 42.27 | 2 | 193.8 | 3.6 | 34.2 | 2.7 |
| −1 3 2 | 2.1313 | 42.38 | 2 | 188.1 | 3.4 | 17.7 | 0.7 |
| 3 0 2 | 2.1149 | 42.72 | 2 | 124.4 | 1.4 | 89.1 | 18.2 |
| −3 3 1 | 2.1069 | 42.89 | 2 | 287.7 | 7.7 | 121.0 | 33.4 |
| 3 −2 3 | 2.0892 | 43.27 | 2 | 193.9 | 3.4 | 31.6 | 2.2 |
| 1 3 −4 | 2.0742 | 43.60 | 2 | 200.1 | 3.6 | 87.6 | 17.0 |
| 1 3 1 | 2.0670 | 43.76 | 2 | 184.9 | 3.0 | 42.1 | 3.9 |
| 0 3 2 | 2.0262 | 44.69 | 2 | 227.9 | 4.4 | 51.4 | 5.6 |
| 2 3 −1 | 2.0147 | 44.96 | 2 | 356.8 | 10.6 | 71.4 | 10.7 |
| 2 3 −3 | 1.9615 | 46.25 | 2 | 13.7 | 0.0 | 54.1 | 5.9 |
| 4 0 −1 | 1.9257 | 47.16 | 2 | 331.6 | 8.2 | 30.4 | 1.8 |
| 0 3 −5 | 1.9253 | 47.17 | 2 | 369.8 | 10.2 | 93.3 | 16.8 |
| 1 0 −5 | 1.9037 | 47.74 | 2 | 93.7 | 0.6 | 38.9 | 2.9 |
| −3 3 2 | 1.9024 | 47.77 | 2 | 27.5 | 0.1 | 51.9 | 5.1 |
| 0 0 5 | 1.8930 | 48.02 | 2 | 15.8 | 0.0 | 45.2 | 3.8 |
| 2 0 4 | 1.8905 | 48.09 | 2 | 533.5 | 20.3 | 168.7 | 53.2 |
| 4 −3 1 | 1.8833 | 48.29 | 2 | 348.0 | 8.6 | 97.6 | 17.7 |
| 4 −3 0 | 1.8756 | 48.50 | 2 | 224.6 | 3.5 | 41.7 | 3.2 |
| 3 0 −4 | 1.8752 | 48.51 | 2 | 186.5 | 2.4 | 51.7 | 4.9 |
| 4 0 −2 | 1.8670 | 48.73 | 2 | 52.1 | 0.2 | 57.0 | 5.9 |
| 3 0 3 | 1.8519 | 49.16 | 2 | 284.0 | 5.5 | 101.2 | 18.4 |
| 1 3 −5 | 1.8285 | 49.83 | 2 | 308.0 | 6.2 | 61.9 | 6.7 |
| 2 3 −4 | 1.8252 | 49.93 | 2 | 317.6 | 6.6 | 97.3 | 16.6 |
| 4 0 1 | 1.8192 | 50.10 | 2 | 93.3 | 0.6 | 42.2 | 3.1 |
| 2 0 −5 | 1.8045 | 50.54 | 2 | 430.6 | 11.8 | 60.0 | 6.2 |
| −2 3 3 | 1.8004 | 50.66 | 2 | 443.4 | 12.5 | 124.6 | 26.6 |
| −4 3 1 | 1.7992 | 50.70 | 2 | 121.2 | 0.9 | 63.0 | 6.8 |
| 1 0 5 | 1.7773 | 51.37 | 2 | 181.7 | 2.0 | 51.5 | 4.4 |
| 4 0 −3 | 1.7502 | 52.22 | 2 | 161.2 | 1.5 | 53.1 | 4.6 |
| −3 3 3 | 1.6911 | 54.20 | 2 | 240.7 | 3.2 | 64.4 | 6.4 |
| 4 0 2 | 1.6857 | 54.38 | 2 | 331.6 | 5.9 | 48.8 | 3.6 |
| 3 3 −2 | 1.6851 | 54.40 | 2 | 314.8 | 5.3 | 118.1 | 21.3 |
| −4 3 2 | 1.6762 | 54.72 | 2 | 301.4 | 4.8 | 65.4 | 6.5 |
| 3 3 −1 | 1.6652 | 55.11 | 2 | 207.2 | 2.2 | 53.2 | 4.2 |
| 2 3 −5 | 1.6603 | 55.28 | 2 | 175.5 | 1.6 | 57.9 | 5.0 |
| 0 3 −6 | 1.6602 | 55.29 | 2 | 205.0 | 2.2 | 47.3 | 3.3 |
| 3 3 −3 | 1.6528 | 55.56 | 2 | 195.9 | 2.0 | 54.5 | 4.4 |
| 3 0 −5 | 1.6381 | 56.10 | 2 | 240.0 | 2.9 | 27.2 | 1.1 |
| 3 −3 5 | 1.6057 | 57.33 | 2 | 309.6 | 4.6 | 54.3 | 4.1 |
| 1 3 −6 | 1.6053 | 57.35 | 2 | 269.5 | 3.5 | 109.5 | 16.8 |
| 4 0 −4 | 1.6047 | 57.37 | 2 | 294.7 | 4.2 | 48.1 | 3.2 |
| 1 3 3 | 1.5993 | 57.59 | 2 | 251.4 | 3.0 | 49.6 | 3.4 |
| 3 3 0 | 1.5984 | 57.62 | 2 | 166.8 | 1.3 | 48.2 | 3.2 |
| 2 3 2 | 1.5942 | 57.79 | 2 | 330.7 | 5.1 | 59.2 | 4.9 |
| 1 0 −6 | 1.5918 | 57.88 | 2 | 255.0 | 3.0 | 31.0 | 1.3 |
| 0 0 6 | 1.5775 | 58.46 | 2 | 393.3 | 7.1 | 41.0 | 2.3 |
| 3 3 −4 | 1.5767 | 58.49 | 2 | 259.8 | 3.1 | 61.8 | 5.2 |
| −1 3 4 | 1.5704 | 58.75 | 2 | 183.1 | 1.5 | 55.3 | 4.1 |
| 5 −3 0 | 1.5687 | 58.82 | 2 | 282.8 | 3.6 | 111.8 | 16.9 |
| 5 −3 1 | 1.5654 | 58.95 | 2 | 168.5 | 1.3 | 48.5 | 3.2 |
| −2 3 4 | 1.5651 | 58.97 | 2 | 280.2 | 3.5 | 55.4 | 4.1 |
| 4 −3 4 | 1.5638 | 59.02 | 2 | 283.8 | 3.6 | 61.5 | 5.1 |
| 2 −3 6 | 1.5517 | 59.53 | 2 | 314.4 | 4.3 | 73.6 | 7.2 |
| −4 3 3 | 1.5335 | 60.30 | 2 | 271.1 | 3.1 | 61.6 | 4.9 |
| 5 −3 2 | 1.5212 | 60.85 | 2 | 111.1 | 0.5 | 64.5 | 5.3 |
| 5 0 −2 | 1.5192 | 60.94 | 2 | 155.8 | 1.0 | 64.6 | 5.3 |
| 0 3 4 | 1.5127 | 61.23 | 2 | 387.9 | 6.2 | 96.6 | 11.8 |
| 2 −6 2 | 1.5102 | 61.34 | 2 | 423.7 | 7.4 | 187.7 | 44.6 |
| 1 −6 3 | 1.5005 | 61.78 | 2 | 354.0 | 5.1 | 157.8 | 31.2 |
| 3 3 1 | 1.4999 | 61.80 | 2 | 308.9 | 3.9 | 91.3 | 10.4 |
| −3 3 4 | 1.4984 | 61.87 | 2 | 148.1 | 0.9 | 80.6 | 8.1 |
| 5 0 −3 | 1.4605 | 63.66 | 2 | 233.7 | 2.1 | 58.2 | 4.1 |
| 4 0 −5 | 1.4547 | 63.94 | 2 | 152.4 | 0.9 | 66.0 | 5.2 |
| 0 3 −7 | 1.4461 | 64.37 | 2 | 13.7 | 0.0 | 56.1 | 3.7 |
| 5 −3 3 | 1.4456 | 64.40 | 2 | 327.2 | 4.0 | 99.8 | 11.8 |
| 3 −6 1 | 1.4414 | 64.61 | 2 | 215.7 | 1.7 | 49.7 | 2.9 |
| 3 0 −6 | 1.4385 | 64.75 | 2 | 56.8 | 0.1 | 57.3 | 3.8 |
| 1 −3 7 | 1.4266 | 65.36 | 2 | 277.8 | 2.8 | 95.3 | 10.5 |
| 1 3 4 | 1.4101 | 66.22 | 2 | 71.8 | 0.2 | 50.9 | 2.9 |
| 4 3 −3 | 1.4050 | 66.49 | 2 | 214.0 | 1.6 | 72.7 | 6.0 |
| 3 −6 4 | 1.4047 | 66.51 | 2 | 269.7 | 2.5 | 75.9 | 6.5 |
| 4 3 −1 | 1.4013 | 66.69 | 2 | 140.3 | 0.7 | 96.8 | 10.5 |
| 0 6 −1 | 1.4011 | 66.71 | 2 | 291.8 | 2.9 | 70.6 | 5.6 |
| 1 −6 0 | 1.4003 | 66.75 | 2 | 265.0 | 2.4 | 67.9 | 5.2 |
| 2 −6 5 | 1.3884 | 67.40 | 2 | 300.2 | 3.0 | 60.6 | 4.1 |
| 3 3 2 | 1.3868 | 67.48 | 2 | 139.7 | 0.7 | 89.5 | 8.8 |
| 5 0 −4 | 1.3780 | 67.97 | 2 | 185.5 | 1.1 | 71.7 | 5.6 |
| −2 3 5 | 1.3732 | 68.25 | 2 | 79.4 | 0.2 | 80.1 | 7.0 |
| −1 3 5 | 1.3715 | 68.34 | 2 | 162.7 | 0.9 | 70.9 | 5.5 |
| 2 −3 7 | 1.3623 | 68.86 | 2 | 141.2 | 0.6 | 95.5 | 9.8 |
| 4 3 0 | 1.3557 | 69.25 | 2 | 231.2 | 1.7 | 67.5 | 4.9 |
| 5 −3 4 | 1.3518 | 69.48 | 2 | 108.8 | 0.4 | 90.8 | 8.8 |

### Limits

As a test, six supercells were drawn from the harmonic phonons' own distribution of displacements, with zero-point motion. This is the rms force that the harmonic constants miss in them, as a share of the whole, at the first of 100, 300 and 600 K where it passes 40%. The test's supercell is smaller than the phonons', and has harmonic constants of its own. A large share need not shift an element's mean frequency much.

| T (K) | All atoms of S7 | Li | O | Rb | Ag | Sb | Tl |
| --- | --- | --- | --- | --- | --- | --- | --- |
| 300 | 21% | 28% | 20% | 27% | 44% | 20% | 41% |

Texture, absorption, anomalous scattering and diffuse scattering are left out. With the force constants interpolated between the supercell's own wave vectors, S7 has imaginary modes down to 0.33i THz, which are left out of any sum that meets them. At q = (1/4, 0, −1/4) in the conventional cell's reciprocal axes, interpolation gives 0.33i THz, and a supercell that holds that wave vector gives 0.39 THz. So that mode is an artefact of the interpolation. False softness tends to overstate the atoms' thermal motion, and makes other values that hang on the lowest modes less sure. For Ag in S7 44% of the rms force isn't harmonic at 300 K, so that element's motion is rough from there. No separate long-range electric term is added to the phonons, so the splitting of longitudinal from transverse optical modes is missing at Γ and rough near it.

## Local structure and the atoms' vibrations of polymorph S7

The phonons here are calculated in the learned interatomic potential that was used for the structure search.

Total scattering and X-ray absorption fine structure see distances between atoms, blurred by vibration. Neighbours tend to move together, so the blur is less than their separate motions would give. For two atoms joined by the unit vector d, the mean square relative displacement is σ² = d·U₁·d + d·U₂·d − 2⟨(d·u₁)(d·u₂)⟩, where U is an atom's own mean square displacement and the last term is summed over all the phonons with their phases.

### Polymorph S7

The phonons are the learned potential's, from a supercell of 2610 atoms and a mesh of 8×8×6 wave vectors. Distances are those of its static structure, with no thermal expansion.

#### Near contacts

Each row is a set of contacts that symmetry makes equal, in the first shell of its two elements. Two elements are listed if their shortest distance is within 1.25 times the larger of their nearest-neighbour distances. A shell ends at the widest gap in their distances that begins within 1.35 times the shortest. σ² is in Å². The last column is the share of the two atoms' separate motion at 300 K that their moving together removes.

| Pair | Length (Å) | In the primitive cell | σ² at 20 K | σ² at 100 K | σ² at 200 K | σ² at 300 K | σ² at 450 K | σ² at 600 K | Correlation |
| --- | --- | --- | --- | --- | --- | --- | --- | --- | --- |
| Li–O | 1.822 | 1 | 0.0058 | 0.0059 | 0.0061 | 0.0067 | 0.0082 | 0.0099 | 69% |
| Li–O | 1.835 | 1 | 0.0060 | 0.0060 | 0.0063 | 0.0070 | 0.0085 | 0.0104 | 66% |
| Li–O | 1.865 | 1 | 0.0066 | 0.0067 | 0.0071 | 0.0080 | 0.0100 | 0.0123 | 65% |
| Li–O | 1.867 | 1 | 0.0066 | 0.0066 | 0.0070 | 0.0079 | 0.0099 | 0.0122 | 61% |
| Li–O | 1.940 | 1 | 0.0072 | 0.0072 | 0.0078 | 0.0090 | 0.0115 | 0.0144 | 46% |
| Li–O | 1.998 | 1 | 0.0081 | 0.0082 | 0.0092 | 0.0110 | 0.0145 | 0.0182 | 37% |
| Li–O | 2.041 | 1 | 0.0089 | 0.0091 | 0.0106 | 0.0130 | 0.0175 | 0.0222 | 30% |
| Li–O | 2.094 | 1 | 0.0092 | 0.0098 | 0.0121 | 0.0153 | 0.0208 | 0.0267 | 15% |
| Rb–Li | 2.967 | 1 | 0.0069 | 0.0087 | 0.0123 | 0.0165 | 0.0232 | 0.0302 | 33% |
| Li–Ag | 2.484 | 1 | 0.0058 | 0.0066 | 0.0083 | 0.0105 | 0.0142 | 0.0182 | 46% |
| Rb–O | 2.738 | 1 | 0.0040 | 0.0055 | 0.0084 | 0.0117 | 0.0168 | 0.0220 | 43% |
| Rb–O | 2.745 | 1 | 0.0040 | 0.0052 | 0.0078 | 0.0107 | 0.0153 | 0.0201 | 40% |
| Rb–O | 2.746 | 1 | 0.0040 | 0.0057 | 0.0089 | 0.0125 | 0.0180 | 0.0236 | 41% |
| Rb–O | 2.788 | 1 | 0.0040 | 0.0054 | 0.0083 | 0.0114 | 0.0164 | 0.0216 | 37% |
| Rb–O | 2.847 | 1 | 0.0047 | 0.0061 | 0.0092 | 0.0128 | 0.0185 | 0.0242 | 33% |
| Rb–O | 2.854 | 1 | 0.0043 | 0.0060 | 0.0094 | 0.0131 | 0.0189 | 0.0248 | 31% |
| Rb–O | 2.900 | 1 | 0.0049 | 0.0074 | 0.0120 | 0.0169 | 0.0247 | 0.0325 | 33% |
| Rb–O | 2.907 | 1 | 0.0046 | 0.0065 | 0.0101 | 0.0142 | 0.0205 | 0.0270 | 28% |
| Rb–O | 2.908 | 1 | 0.0046 | 0.0070 | 0.0113 | 0.0159 | 0.0231 | 0.0304 | 23% |
| Rb–O | 2.912 | 1 | 0.0046 | 0.0072 | 0.0118 | 0.0168 | 0.0244 | 0.0322 | 24% |
| Rb–O | 2.914 | 1 | 0.0049 | 0.0078 | 0.0130 | 0.0185 | 0.0271 | 0.0357 | 23% |
| Rb–O | 2.923 | 1 | 0.0045 | 0.0067 | 0.0109 | 0.0153 | 0.0223 | 0.0293 | 26% |
| Rb–O | 2.930 | 1 | 0.0051 | 0.0083 | 0.0139 | 0.0198 | 0.0290 | 0.0383 | 27% |
| Rb–O | 2.934 | 1 | 0.0058 | 0.0080 | 0.0127 | 0.0180 | 0.0262 | 0.0345 | 37% |
| Rb–O | 2.966 | 1 | 0.0047 | 0.0067 | 0.0108 | 0.0152 | 0.0220 | 0.0289 | 24% |
| Rb–O | 2.991 | 1 | 0.0049 | 0.0075 | 0.0122 | 0.0173 | 0.0252 | 0.0332 | 19% |
| Rb–O | 3.056 | 1 | 0.0046 | 0.0071 | 0.0116 | 0.0164 | 0.0239 | 0.0315 | 16% |
| Rb–O | 3.173 | 1 | 0.0069 | 0.0146 | 0.0263 | 0.0384 | 0.0568 | 0.0754 | 14% |
| Rb–O | 3.266 | 1 | 0.0075 | 0.0160 | 0.0289 | 0.0422 | 0.0625 | 0.0830 | −3% |
| Ag–O | 2.305 | 1 | 0.0036 | 0.0048 | 0.0071 | 0.0097 | 0.0139 | 0.0182 | 49% |
| Ag–O | 2.322 | 1 | 0.0037 | 0.0051 | 0.0077 | 0.0107 | 0.0153 | 0.0200 | 42% |
| Ag–O | 2.332 | 1 | 0.0040 | 0.0052 | 0.0076 | 0.0103 | 0.0147 | 0.0193 | 54% |
| Ag–O | 2.343 | 1 | 0.0038 | 0.0047 | 0.0067 | 0.0090 | 0.0127 | 0.0166 | 59% |
| Ag–O | 2.385 | 1 | 0.0042 | 0.0057 | 0.0085 | 0.0117 | 0.0168 | 0.0220 | 56% |
| Ag–O | 2.386 | 1 | 0.0039 | 0.0047 | 0.0065 | 0.0088 | 0.0124 | 0.0162 | 60% |
| Ag–O | 2.593 | 1 | 0.0057 | 0.0090 | 0.0149 | 0.0212 | 0.0311 | 0.0411 | 34% |
| Ag–O | 2.637 | 1 | 0.0065 | 0.0119 | 0.0206 | 0.0298 | 0.0439 | 0.0582 | 16% |
| Ag–O | 2.735 | 1 | 0.0065 | 0.0109 | 0.0185 | 0.0266 | 0.0391 | 0.0518 | 0% |
| Ag–O | 2.802 | 1 | 0.0066 | 0.0110 | 0.0186 | 0.0268 | 0.0394 | 0.0522 | 6% |
| Sb–O | 1.932 | 1 | 0.0018 | 0.0018 | 0.0020 | 0.0022 | 0.0027 | 0.0033 | 73% |
| Sb–O | 1.937 | 1 | 0.0018 | 0.0018 | 0.0020 | 0.0022 | 0.0028 | 0.0033 | 75% |
| Sb–O | 1.939 | 1 | 0.0018 | 0.0018 | 0.0019 | 0.0022 | 0.0026 | 0.0032 | 73% |
| Sb–O | 1.962 | 1 | 0.0020 | 0.0020 | 0.0021 | 0.0024 | 0.0029 | 0.0035 | 78% |
| Sb–O | 1.962 | 1 | 0.0019 | 0.0019 | 0.0021 | 0.0024 | 0.0031 | 0.0037 | 73% |
| Sb–O | 1.963 | 1 | 0.0020 | 0.0020 | 0.0021 | 0.0024 | 0.0029 | 0.0035 | 78% |
| Sb–O | 1.965 | 1 | 0.0019 | 0.0020 | 0.0022 | 0.0025 | 0.0031 | 0.0038 | 70% |
| Sb–O | 1.965 | 1 | 0.0020 | 0.0020 | 0.0022 | 0.0025 | 0.0031 | 0.0038 | 72% |
| Sb–O | 1.966 | 1 | 0.0019 | 0.0020 | 0.0021 | 0.0024 | 0.0029 | 0.0036 | 71% |
| Sb–O | 1.970 | 1 | 0.0021 | 0.0021 | 0.0022 | 0.0025 | 0.0030 | 0.0037 | 78% |
| Sb–O | 1.974 | 1 | 0.0021 | 0.0021 | 0.0022 | 0.0025 | 0.0030 | 0.0037 | 78% |
| Sb–O | 1.976 | 1 | 0.0020 | 0.0021 | 0.0022 | 0.0025 | 0.0032 | 0.0039 | 73% |
| Sb–O | 1.977 | 1 | 0.0020 | 0.0020 | 0.0022 | 0.0026 | 0.0032 | 0.0040 | 72% |
| Sb–O | 1.979 | 1 | 0.0021 | 0.0022 | 0.0023 | 0.0026 | 0.0032 | 0.0039 | 76% |
| Sb–O | 1.979 | 1 | 0.0021 | 0.0021 | 0.0023 | 0.0025 | 0.0031 | 0.0038 | 78% |
| Sb–O | 1.979 | 1 | 0.0020 | 0.0021 | 0.0023 | 0.0026 | 0.0032 | 0.0040 | 71% |
| Sb–O | 1.981 | 1 | 0.0020 | 0.0020 | 0.0023 | 0.0026 | 0.0033 | 0.0041 | 69% |
| Sb–O | 1.982 | 1 | 0.0022 | 0.0022 | 0.0023 | 0.0026 | 0.0032 | 0.0039 | 79% |
| Sb–O | 1.982 | 1 | 0.0020 | 0.0021 | 0.0023 | 0.0026 | 0.0033 | 0.0041 | 73% |
| Sb–O | 1.982 | 1 | 0.0022 | 0.0022 | 0.0023 | 0.0026 | 0.0032 | 0.0040 | 77% |
| Sb–O | 1.982 | 1 | 0.0021 | 0.0021 | 0.0023 | 0.0025 | 0.0031 | 0.0039 | 77% |
| Sb–O | 1.983 | 1 | 0.0021 | 0.0022 | 0.0023 | 0.0026 | 0.0032 | 0.0039 | 76% |
| Sb–O | 1.983 | 1 | 0.0021 | 0.0022 | 0.0023 | 0.0026 | 0.0032 | 0.0039 | 75% |
| Sb–O | 1.983 | 1 | 0.0020 | 0.0020 | 0.0023 | 0.0026 | 0.0033 | 0.0041 | 68% |
| Sb–O | 1.984 | 1 | 0.0020 | 0.0021 | 0.0023 | 0.0026 | 0.0032 | 0.0040 | 68% |
| Sb–O | 1.985 | 1 | 0.0022 | 0.0022 | 0.0023 | 0.0026 | 0.0032 | 0.0040 | 78% |
| Sb–O | 1.985 | 1 | 0.0022 | 0.0022 | 0.0023 | 0.0026 | 0.0032 | 0.0040 | 77% |
| Sb–O | 1.985 | 1 | 0.0022 | 0.0022 | 0.0023 | 0.0026 | 0.0032 | 0.0040 | 76% |
| Sb–O | 1.986 | 1 | 0.0021 | 0.0021 | 0.0023 | 0.0027 | 0.0034 | 0.0042 | 71% |
| Sb–O | 1.987 | 1 | 0.0020 | 0.0020 | 0.0023 | 0.0026 | 0.0033 | 0.0041 | 72% |
| Sb–O | 1.988 | 1 | 0.0020 | 0.0021 | 0.0023 | 0.0027 | 0.0034 | 0.0042 | 69% |
| Sb–O | 1.989 | 1 | 0.0022 | 0.0022 | 0.0023 | 0.0026 | 0.0033 | 0.0040 | 79% |
| Sb–O | 1.992 | 1 | 0.0022 | 0.0022 | 0.0024 | 0.0027 | 0.0034 | 0.0042 | 77% |
| Sb–O | 1.993 | 1 | 0.0022 | 0.0022 | 0.0024 | 0.0027 | 0.0034 | 0.0042 | 76% |
| Sb–O | 1.994 | 1 | 0.0022 | 0.0022 | 0.0024 | 0.0027 | 0.0034 | 0.0042 | 75% |
| Sb–O | 1.996 | 1 | 0.0022 | 0.0022 | 0.0024 | 0.0027 | 0.0034 | 0.0042 | 75% |
| Sb–O | 1.996 | 1 | 0.0022 | 0.0022 | 0.0024 | 0.0027 | 0.0033 | 0.0041 | 76% |
| Sb–O | 1.997 | 1 | 0.0020 | 0.0021 | 0.0023 | 0.0027 | 0.0034 | 0.0042 | 69% |
| Sb–O | 1.998 | 1 | 0.0022 | 0.0023 | 0.0024 | 0.0028 | 0.0035 | 0.0043 | 75% |
| Sb–O | 1.998 | 1 | 0.0022 | 0.0022 | 0.0024 | 0.0027 | 0.0034 | 0.0042 | 75% |
| Sb–O | 2.002 | 1 | 0.0023 | 0.0023 | 0.0025 | 0.0028 | 0.0035 | 0.0044 | 75% |
| Sb–O | 2.002 | 1 | 0.0023 | 0.0023 | 0.0025 | 0.0028 | 0.0035 | 0.0044 | 76% |
| Sb–O | 2.004 | 1 | 0.0023 | 0.0023 | 0.0025 | 0.0029 | 0.0036 | 0.0044 | 73% |
| Sb–O | 2.004 | 1 | 0.0022 | 0.0023 | 0.0025 | 0.0028 | 0.0036 | 0.0044 | 74% |
| Sb–O | 2.008 | 1 | 0.0023 | 0.0023 | 0.0025 | 0.0028 | 0.0035 | 0.0044 | 74% |
| Sb–O | 2.010 | 1 | 0.0023 | 0.0024 | 0.0026 | 0.0029 | 0.0037 | 0.0046 | 76% |
| Sb–O | 2.015 | 1 | 0.0023 | 0.0023 | 0.0025 | 0.0029 | 0.0037 | 0.0045 | 74% |
| Sb–O | 2.019 | 1 | 0.0023 | 0.0024 | 0.0026 | 0.0029 | 0.0037 | 0.0046 | 74% |
| Sb–O | 2.020 | 1 | 0.0024 | 0.0024 | 0.0026 | 0.0031 | 0.0039 | 0.0049 | 73% |
| Sb–O | 2.022 | 1 | 0.0024 | 0.0024 | 0.0026 | 0.0030 | 0.0039 | 0.0048 | 74% |
| Sb–O | 2.032 | 1 | 0.0024 | 0.0025 | 0.0027 | 0.0032 | 0.0040 | 0.0051 | 74% |
| Sb–O | 2.038 | 1 | 0.0024 | 0.0025 | 0.0027 | 0.0032 | 0.0041 | 0.0051 | 74% |
| Sb–O | 2.047 | 1 | 0.0025 | 0.0026 | 0.0028 | 0.0033 | 0.0043 | 0.0054 | 71% |
| Sb–O | 2.053 | 1 | 0.0025 | 0.0026 | 0.0029 | 0.0034 | 0.0044 | 0.0056 | 70% |
| Tl–O | 2.523 | 1 | 0.0034 | 0.0044 | 0.0063 | 0.0086 | 0.0121 | 0.0159 | 45% |
| Tl–O | 2.543 | 1 | 0.0037 | 0.0051 | 0.0076 | 0.0105 | 0.0150 | 0.0197 | 45% |
| Tl–O | 2.604 | 1 | 0.0047 | 0.0064 | 0.0099 | 0.0138 | 0.0201 | 0.0264 | 53% |
| Tl–O | 2.607 | 1 | 0.0034 | 0.0054 | 0.0087 | 0.0123 | 0.0178 | 0.0234 | 37% |
| Tl–O | 2.652 | 1 | 0.0048 | 0.0067 | 0.0105 | 0.0147 | 0.0214 | 0.0282 | 49% |
| Tl–O | 2.687 | 1 | 0.0041 | 0.0055 | 0.0084 | 0.0116 | 0.0167 | 0.0219 | 35% |
| Tl–O | 2.713 | 1 | 0.0044 | 0.0064 | 0.0100 | 0.0141 | 0.0204 | 0.0269 | 36% |
| Tl–O | 2.772 | 1 | 0.0054 | 0.0101 | 0.0174 | 0.0251 | 0.0369 | 0.0489 | 29% |
| Tl–O | 2.943 | 1 | 0.0070 | 0.0139 | 0.0247 | 0.0360 | 0.0532 | 0.0706 | 12% |
| Tl–O | 3.031 | 1 | 0.0076 | 0.0167 | 0.0302 | 0.0443 | 0.0657 | 0.0873 | 10% |
| Tl–O | 3.065 | 1 | 0.0054 | 0.0094 | 0.0158 | 0.0227 | 0.0334 | 0.0442 | 20% |
| Tl–O | 3.169 | 1 | 0.0069 | 0.0161 | 0.0292 | 0.0428 | 0.0635 | 0.0843 | 10% |
| Tl–O | 3.315 | 1 | 0.0049 | 0.0088 | 0.0151 | 0.0217 | 0.0319 | 0.0423 | 5% |
| Tl–O | 3.340 | 1 | 0.0053 | 0.0130 | 0.0237 | 0.0346 | 0.0513 | 0.0680 | 2% |
| Tl–Ag | 3.015 | 1 | 0.0040 | 0.0104 | 0.0199 | 0.0297 | 0.0444 | 0.0591 | 45% |
| Tl–Ag | 3.117 | 1 | 0.0049 | 0.0135 | 0.0261 | 0.0388 | 0.0581 | 0.0774 | 53% |

Where a shell is narrow, a measurement sees its thermal σ² and the static variance of its lengths added together. By kind, and split at any gap of over 0.2 Å, these are:

| Pair | Contacts in the primitive cell | Mean length (Å) | Static variance (Å²) | Thermal σ² at 20 K (Å²) | At 300 K | Range of lengths (Å) | Range of σ² at 300 K |
| --- | --- | --- | --- | --- | --- | --- | --- |
| Li–O | 8 | 1.933 | 0.0091 | 0.0073 | 0.0098 | 1.822 to 2.094 | 0.0067 to 0.0153 |
| Rb–Li | 1 | 2.967 | 0.0000 | 0.0069 | 0.0165 | 2.967 to 2.967 | 0.0165 to 0.0165 |
| Li–Ag | 1 | 2.484 | 0.0000 | 0.0058 | 0.0105 | 2.484 to 2.484 | 0.0105 to 0.0105 |
| Rb–O | 19 | 2.921 | 0.0175 | 0.0049 | 0.0177 | 2.738 to 3.266 | 0.0107 to 0.0422 |
| Ag–O from 2.31 Å | 6 | 2.345 | 0.0009 | 0.0039 | 0.0100 | 2.305 to 2.386 | 0.0088 to 0.0117 |
| Ag–O from 2.59 Å | 4 | 2.692 | 0.0067 | 0.0063 | 0.0261 | 2.593 to 2.802 | 0.0212 to 0.0298 |
| Sb–O | 54 | 1.989 | 0.0006 | 0.0021 | 0.0027 | 1.932 to 2.053 | 0.0022 to 0.0034 |
| Tl–O | 14 | 2.855 | 0.0755 | 0.0051 | 0.0223 | 2.523 to 3.340 | 0.0086 to 0.0443 |
| Tl–Ag | 2 | 3.066 | 0.0026 | 0.0044 | 0.0343 | 3.015 to 3.117 | 0.0297 to 0.0388 |

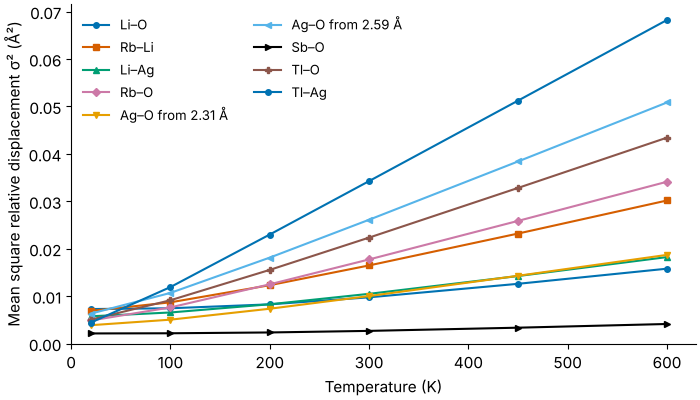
The mean σ² of each kind of near contact in S7. A stiff bond has a small value that rises slowly.

#### Pair distribution

Every pair within 13.5 Å adds a Gaussian of variance σ² at its distance. With ρᵢⱼ(r) the pairs of two elements per Å and per atom, each counted from both of its atoms, ρ the atoms per Å³ and w an element's weight, G(r) = Σ wᵢ·wⱼ·ρᵢⱼ(r)/(⟨w⟩²·r) − 4πr·ρ. Here ρ = 1/14.415. For X-rays w is taken as the atomic number, and for neutrons it is the natural element's scattering length in pymatgen's table. That length is negative for Li, whose pairs with the other elements give negative peaks. At 300 K, in 1/Å²:

| r (Å) | X-rays | neutrons |
| --- | --- | --- |
| 1.20 | −1.05 | −1.05 |
| 1.30 | −1.13 | −1.13 |
| 1.40 | −1.22 | −1.22 |
| 1.50 | −1.31 | −1.31 |
| 1.60 | −1.39 | −1.40 |
| 1.70 | −1.48 | −1.53 |
| 1.80 | −1.53 | −1.70 |
| 1.90 | 0.33 | 0.81 |
| 2.00 | 4.46 | 6.49 |
| 2.10 | −0.88 | −0.63 |
| 2.20 | −1.77 | −1.73 |
| 2.30 | −1.69 | −1.54 |
| 2.40 | −1.67 | −1.49 |
| 2.50 | −1.61 | −1.13 |
| 2.60 | −1.34 | 0.81 |
| 2.70 | −1.15 | 2.22 |
| 2.80 | −1.03 | 2.71 |
| 2.90 | −0.47 | 2.71 |
| 3.00 | 3.92 | 2.43 |
| 3.10 | −0.90 | −0.47 |
| 3.20 | −1.82 | −1.80 |
| 3.30 | −1.50 | −1.88 |
| 3.40 | −0.96 | −1.52 |
| 3.50 | 0.65 | −0.42 |
| 3.60 | 2.89 | 0.60 |
| 3.70 | 4.37 | 0.07 |
| 3.80 | 4.03 | −0.26 |
| 3.90 | 2.11 | 0.35 |
| 4.00 | 0.36 | 0.61 |
| 4.10 | −0.53 | −0.58 |
| 4.20 | −1.07 | −1.31 |
| 4.30 | −1.17 | −1.61 |
| 4.40 | −0.61 | −0.87 |
| 4.50 | −0.17 | 0.12 |
| 4.60 | 0.15 | 0.63 |
| 4.70 | 1.54 | 0.89 |
| 4.80 | 2.42 | −0.05 |
| 4.90 | 0.75 | −0.02 |
| 5.00 | −1.47 | 0.74 |
| 5.10 | −1.70 | 1.25 |
| 5.20 | −1.31 | 0.84 |
| 5.30 | −1.04 | 0.17 |
| 5.40 | −1.08 | −0.17 |
| 5.50 | −1.31 | −0.47 |
| 5.60 | −1.53 | −0.78 |
| 5.70 | −1.58 | −0.82 |
| 5.80 | −1.33 | −0.55 |
| 5.90 | −0.80 | −0.46 |
| 6.00 | 0.96 | −0.16 |
| 6.10 | −0.52 | −0.69 |
| 6.20 | −0.43 | −0.30 |
| 6.30 | 0.64 | 0.65 |
| 6.40 | 0.96 | 0.77 |
| 6.50 | 0.47 | 0.43 |
| 6.60 | −0.22 | −0.45 |
| 6.70 | −0.17 | −1.04 |
| 6.80 | 0.22 | −0.90 |
| 6.90 | −0.06 | −0.90 |
| 7.00 | 0.09 | −1.05 |
| 7.10 | 1.47 | −0.46 |
| 7.20 | 0.25 | 0.12 |
| 7.30 | −0.68 | 0.44 |
| 7.40 | −0.46 | 0.56 |
| 7.50 | 0.96 | 1.16 |
| 7.60 | 1.89 | 2.02 |
| 7.70 | 1.12 | 1.63 |
| 7.80 | 0.08 | 0.91 |
| 7.90 | 0.15 | 0.69 |
| 8.00 | 1.84 | 0.53 |

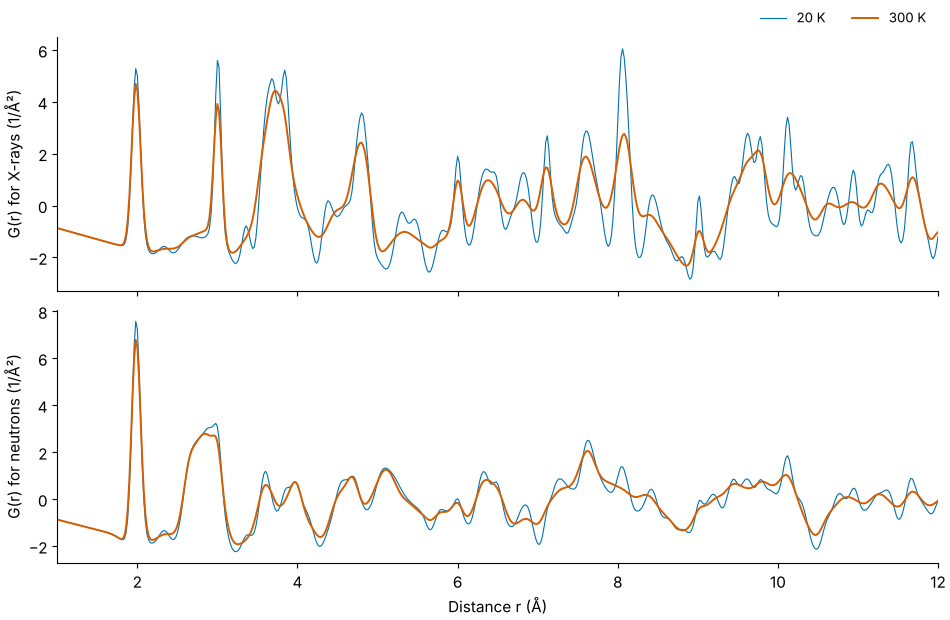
The reduced pair distribution function of S7 at 20 and 300 K, weighted for X-rays and for neutrons. The peaks' widths come from harmonic vibration alone, with no instrument's blur.

#### Kinetic energies and isotopes

An atom's kinetic energy K is half of its share of every mode's energy, and its mean force constant is its mass times its mean square angular frequency. K exceeds the classical 3kT/2 by an amount that, when hot, goes as the force constant over the mass, so among one element's sites the stiffest draws the heavy isotopes most. Modes too soft to count elsewhere are given their classical energy here. For a nominal isotope one unit heavier than the element's mean mass m, whether or not it has one, ln β = (K/kT − 3/2)/(m + 1), to first order in the mass. For the first site below at 300 K that is (54.505/25.852 − 1.5)/(6.94 + 1) = 76.62×10⁻³. Between two phases at equilibrium the difference of their 1000 ln β is the vibrational part of the fractionation, per thousand. In the heaviest elements the nucleus's size matters more.

| Element | Atoms | Nearest neighbour (Å) | K at 20 K (meV) | K at 300 K | K at 600 K | Force constant (N/m) | 1000 ln β at 300 K | At 600 K |
| --- | --- | --- | --- | --- | --- | --- | --- | --- |
| Li | 1 | 1.835 | 43.354 | 54.505 | 86.007 | 96 | 76.62 | 20.59 |
| Li | 1 | 1.822 | 45.292 | 55.848 | 86.772 | 104 | 83.16 | 22.45 |
| O | 1 | 1.998 | 43.775 | 54.810 | 86.178 | 225 | 36.48 | 9.81 |
| O | 1 | 1.994 | 44.476 | 55.358 | 86.498 | 233 | 37.73 | 10.17 |
| O | 1 | 1.867 | 43.296 | 55.756 | 86.939 | 248 | 38.63 | 10.68 |
| O | 1 | 1.962 | 44.635 | 55.933 | 86.889 | 244 | 39.04 | 10.62 |
| O | 1 | 1.993 | 41.822 | 53.920 | 85.708 | 213 | 34.46 | 9.27 |
| O | 1 | 1.822 | 43.645 | 56.474 | 87.435 | 262 | 40.27 | 11.24 |
| O | 1 | 1.983 | 43.971 | 55.232 | 86.454 | 232 | 37.44 | 10.12 |
| O | 1 | 1.970 | 43.244 | 55.047 | 86.373 | 231 | 37.02 | 10.03 |
| O | 1 | 1.976 | 42.644 | 55.082 | 86.511 | 236 | 37.10 | 10.19 |
| O | 1 | 2.038 | 42.134 | 53.822 | 85.627 | 210 | 34.23 | 9.18 |
| O | 1 | 1.963 | 43.722 | 55.404 | 86.591 | 237 | 37.83 | 10.28 |
| O | 1 | 1.937 | 41.930 | 55.446 | 86.885 | 248 | 37.93 | 10.61 |
| O | 1 | 1.940 | 44.128 | 55.150 | 86.382 | 230 | 37.25 | 10.04 |
| O | 1 | 1.979 | 44.307 | 55.511 | 86.620 | 237 | 38.08 | 10.31 |
| O | 1 | 1.865 | 42.477 | 55.473 | 86.805 | 244 | 37.99 | 10.52 |
| O | 1 | 1.985 | 43.505 | 54.875 | 86.243 | 227 | 36.63 | 9.88 |
| O | 1 | 1.974 | 43.571 | 55.244 | 86.485 | 234 | 37.47 | 10.16 |
| O | 1 | 1.979 | 42.831 | 55.168 | 86.561 | 237 | 37.30 | 10.25 |
| O | 1 | 1.998 | 44.913 | 55.523 | 86.582 | 235 | 38.10 | 10.27 |
| O | 1 | 2.002 | 42.799 | 54.465 | 86.009 | 220 | 35.70 | 9.62 |
| O | 1 | 1.835 | 42.915 | 55.651 | 86.892 | 246 | 38.39 | 10.62 |
| O | 1 | 1.982 | 43.805 | 55.188 | 86.434 | 232 | 37.34 | 10.10 |
| O | 1 | 1.985 | 43.101 | 54.849 | 86.249 | 227 | 36.57 | 9.89 |
| O | 1 | 1.932 | 41.850 | 55.460 | 86.911 | 249 | 37.96 | 10.64 |
| O | 1 | 2.008 | 43.405 | 54.712 | 86.138 | 224 | 36.26 | 9.76 |
| O | 1 | 1.982 | 43.308 | 54.991 | 86.331 | 229 | 36.89 | 9.98 |
| O | 1 | 1.965 | 42.938 | 55.315 | 86.655 | 240 | 37.63 | 10.35 |
| Rb | 1 | 2.745 | 8.298 | 39.431 | 77.885 | 45 | 0.29 | 0.07 |
| Rb | 1 | 2.738 | 8.153 | 39.438 | 77.889 | 45 | 0.30 | 0.07 |
| Rb | 1 | 2.788 | 7.843 | 39.359 | 77.848 | 40 | 0.26 | 0.07 |
| Ag | 1 | 2.305 | 7.448 | 39.397 | 77.869 | 54 | 0.22 | 0.06 |
| Ag | 1 | 2.322 | 8.982 | 39.715 | 78.032 | 82 | 0.33 | 0.08 |
| Sb | 1 | 1.965 | 22.271 | 44.378 | 80.514 | 583 | 1.76 | 0.47 |
| Sb | 1 | 1.939 | 22.403 | 44.486 | 80.576 | 596 | 1.80 | 0.48 |
| Sb | 1 | 1.963 | 22.255 | 44.397 | 80.526 | 585 | 1.77 | 0.47 |
| Sb | 1 | 1.965 | 22.341 | 44.363 | 80.504 | 581 | 1.76 | 0.46 |
| Sb | 1 | 1.937 | 22.491 | 44.472 | 80.568 | 594 | 1.79 | 0.47 |
| Sb | 1 | 1.977 | 22.401 | 44.437 | 80.547 | 590 | 1.78 | 0.47 |
| Sb | 1 | 1.979 | 22.214 | 44.357 | 80.502 | 581 | 1.76 | 0.46 |
| Sb | 1 | 1.932 | 22.440 | 44.445 | 80.554 | 591 | 1.79 | 0.47 |
| Sb | 1 | 1.962 | 22.430 | 44.414 | 80.534 | 587 | 1.78 | 0.47 |
| Tl | 1 | 2.543 | 5.445 | 39.076 | 77.707 | 49 | 0.06 | 0.01 |
| Tl | 1 | 2.523 | 5.526 | 39.100 | 77.719 | 53 | 0.06 | 0.02 |

### Limits

As a test, six supercells were drawn from the harmonic phonons' own distribution of displacements, with zero-point motion. This is the rms force that the harmonic constants miss in them, as a share of the whole, at the first of 100, 300 and 600 K where it passes 40%. The test's supercell is smaller than the phonons', and has harmonic constants of its own. A large share need not shift an element's mean frequency much.

| T (K) | All atoms of S7 | Li | O | Rb | Ag | Sb | Tl |
| --- | --- | --- | --- | --- | --- | --- | --- |
| 300 | 21% | 28% | 20% | 27% | 44% | 20% | 41% |

The motion is harmonic, so the peaks are symmetric. These values have no error bar of their own. With the force constants interpolated between the supercell's own wave vectors, S7 has imaginary modes down to 0.33i THz, which are left out of any sum that meets them. At q = (1/4, 0, −1/4) in the conventional cell's reciprocal axes, interpolation gives 0.33i THz, and a supercell that holds that wave vector gives 0.39 THz. So that mode is an artefact of the interpolation. False softness tends to overstate the atoms' thermal motion, and makes other values that hang on the lowest modes less sure. For Ag in S7 44% of the rms force isn't harmonic at 300 K, so that element's motion is rough from there. No separate long-range electric term is added to the phonons, so the splitting of longitudinal from transverse optical modes is missing at Γ and rough near it. The Rb–O shell has no clear end, as the next distance after 3.266 Å is 3.411 Å.
